# Simulated properties of Tb2H5Cl, polymorph S6

The nominal charges in Tb2H5Cl are Tb +3, H -1 and Cl -1. A structure search gave the polymorphs and their orderings their names. “The learned potential” is the interatomic potential of that search. Our DFT code, like VASP, is a plane-wave DFT code. These logs supplement a report on the compound, whose other calculations supply the inputs that aren't derived here.

S6, an ordered state, as relaxed in r²SCAN+rVV10 with no U, in fractional coordinates:
P1; a 3.693, b 3.693, c 65.491, α 88.4, β 90.0, γ 60.0
Tb 0.125 0.629 0.925
Tb 0.757 0.357 0.825
Tb 0.075 0.722 0.776
Tb 0.807 0.263 0.975
Tb 0.042 0.789 0.675
Tb 0.674 0.532 0.575
Tb 0.991 0.900 0.525
Tb 0.725 0.422 0.725
Tb 0.959 0.967 0.425
Tb 0.594 0.709 0.325
Tb 0.912 0.076 0.275
Tb 0.641 0.600 0.475
Tb 0.879 0.141 0.175
Tb 0.841 0.199 0.075
Tb 0.157 0.564 0.026
Tb 0.562 0.775 0.225
H 0.796 0.285 0.941
H 0.746 0.379 0.791
H 0.459 0.959 0.930
H 0.423 0.026 0.821
H 0.736 0.399 0.760
H 0.135 0.607 0.959
H 0.408 0.056 0.775
H 0.146 0.587 0.991
H 0.474 0.930 0.976
H 0.086 0.700 0.810
H 0.053 0.766 0.709
H 0.663 0.555 0.541
H 0.377 0.120 0.679
H 0.340 0.202 0.571
H 0.653 0.577 0.510
H 0.714 0.445 0.691
H 0.324 0.233 0.525
H 0.064 0.745 0.741
H 0.392 0.088 0.726
H 0.003 0.876 0.560
H 0.630 0.624 0.440
H 0.583 0.732 0.291
H 0.294 0.298 0.429
H 0.259 0.379 0.321
H 0.573 0.753 0.259
H 0.970 0.944 0.459
H 0.245 0.410 0.274
H 0.980 0.923 0.491
H 0.308 0.266 0.476
H 0.922 0.053 0.310
H 0.551 0.798 0.190
H 0.829 0.221 0.042
H 0.214 0.472 0.179
H 0.506 0.868 0.071
H 0.819 0.241 0.010
H 0.890 0.119 0.209
H 0.490 0.898 0.025
H 0.901 0.098 0.241
H 0.229 0.442 0.226
H 0.169 0.542 0.060
Cl 0.783 0.313 0.898
Cl 0.099 0.673 0.852
Cl 0.700 0.474 0.648
Cl 0.017 0.848 0.602
Cl 0.617 0.652 0.398
Cl 0.936 0.025 0.352
Cl 0.537 0.825 0.148
Cl 0.183 0.514 0.103
Tb has 10 or 11 H/Cl at 2.13–2.77 Å.
By those neighbours, the Tb polyhedra share edges and faces with one another and form sheets. All the bonds between cations and anions together form sheets.

A calculation below may use another cell or other axes, or relax the structure again.

## Magnetism of Tb2H5Cl, polymorph S6

These runs look for the magnetic ground state. They fix a Hubbard U, try several fillings of the open shells, and go on to compare spin orders where there are any to compare.

Starting structure, polymorph S6, as r²SCAN+rVV10 relaxed it
atoms  volume (Å³ an atom)
64     12.081

Our DFT code, linear response in r²SCAN+U, polymorph S6, in a first state, with U in = Tb 4.0 eV, cell repeated 1×1×1
Crystal: 64 atoms, lattice volume = 773.194 Å³
Tb (atom 48 and its equivalents): n₀ = 8.0115, χ₀ = -0.0190 eV⁻¹, χ = -0.0190 eV⁻¹, U = -0.045 eV
Tb (atom 49 and its equivalents): n₀ = 8.0115, χ₀ = -0.0190 eV⁻¹, χ = -0.0190 eV⁻¹, U = -0.044 eV
Tb (atom 50 and its equivalents): n₀ = 8.0148, χ₀ = -0.0225 eV⁻¹, χ = -0.0223 eV⁻¹, U = 0.308 eV
Tb (atom 51 and its equivalents): n₀ = 8.0148, χ₀ = -0.0225 eV⁻¹, χ = -0.0223 eV⁻¹, U = 0.306 eV
Tb (atom 52 and its equivalents): n₀ = 8.0115, χ₀ = -0.0190 eV⁻¹, χ = -0.0190 eV⁻¹, U = -0.044 eV
Tb (atom 53 and its equivalents): n₀ = 8.0115, χ₀ = -0.0190 eV⁻¹, χ = -0.0190 eV⁻¹, U = -0.045 eV
Tb (atom 54 and its equivalents): n₀ = 8.0148, χ₀ = -0.0225 eV⁻¹, χ = -0.0224 eV⁻¹, U = 0.310 eV
Tb (atom 55 and its equivalents): n₀ = 8.0148, χ₀ = -0.0225 eV⁻¹, χ = -0.0224 eV⁻¹, U = 0.311 eV
(the other sites' lines are left out, though they count in each element's mean)

Mean energy of the shell's filled levels (eV), polymorph S6, and the U at which r²SCAN+U meets HSE06: U in + (HSE06 − at U in) / (at U in + 1 − at U in)
element  measured from                      HSE06   at U in  at U in + 1  U (eV)
Tb       the mean of the filled H s levels  -2.723  -2.888   -3.445       3.7

Our DFT code, linear response in r²SCAN+U, polymorph S6, in the lowest state of the search below, with U in = Tb 3.7 eV, cell repeated 1×1×1
Crystal: 64 atoms, lattice volume = 773.194 Å³
Tb (atom 48 and its equivalents): n₀ = 8.0134, χ₀ = -0.0201 eV⁻¹, χ = -0.0201 eV⁻¹, U = 0.007 eV
Tb (atom 49 and its equivalents): n₀ = 8.0134, χ₀ = -0.0202 eV⁻¹, χ = -0.0202 eV⁻¹, U = 0.010 eV
Tb (atom 50 and its equivalents): n₀ = 8.0173, χ₀ = -0.0242 eV⁻¹, χ = -0.0240 eV⁻¹, U = 0.428 eV
Tb (atom 51 and its equivalents): n₀ = 8.0173, χ₀ = -0.0243 eV⁻¹, χ = -0.0240 eV⁻¹, U = 0.427 eV
Tb (atom 52 and its equivalents): n₀ = 8.0134, χ₀ = -0.0202 eV⁻¹, χ = -0.0201 eV⁻¹, U = 0.010 eV
Tb (atom 53 and its equivalents): n₀ = 8.0134, χ₀ = -0.0201 eV⁻¹, χ = -0.0201 eV⁻¹, U = 0.008 eV
Tb (atom 54 and its equivalents): n₀ = 8.0174, χ₀ = -0.0242 eV⁻¹, χ = -0.0240 eV⁻¹, U = 0.427 eV
Tb (atom 55 and its equivalents): n₀ = 8.0173, χ₀ = -0.0243 eV⁻¹, χ = -0.0240 eV⁻¹, U = 0.429 eV
(the other sites' lines are left out, though they count in each element's mean)

Mean energy of the shell's filled levels (eV), polymorph S6, and the U at which r²SCAN+U meets HSE06: U in + (HSE06 − at U in) / (at U in + 1 − at U in)
element  measured from                      HSE06   at U in  at U in + 1  U (eV)
Tb       the mean of the filled H s levels  -2.723  -2.719   -3.278       3.71

U by element, polymorph S6. The U used comes from the state before the last search, as the mean over that element's sites, and the last column is how far it moves when recalculated in that search's lowest state
element  U used (eV)  from              change (eV)
Tb       3.7          matched to HSE06  0.01

Occupation-matrix control in r²SCAN+U, polymorph S6, Tb with 8 electrons: 10 of 11 starts converged (its two orbital bases give 11 distinct high-spin fillings), and the lowest 10 are listed.

start                                                       above lowest (eV an ion)  gap (eV)  moments (μB)
↑ x3 y3 z3 x(y2-z2) y(z2-x2) z(x2-y2) xyz, ↓ y(z2-x2)       0.0000                    0.45      Tb |m| 5.87 to 5.89
↑ z3 xz2 yz2 z(x2-y2) xyz x(x2-3y2) y(3x2-y2), ↓ yz2        0.0000                    0.45      Tb |m| 5.87 to 5.89
↑ z3 xz2 yz2 z(x2-y2) xyz x(x2-3y2) y(3x2-y2), ↓ xz2        0.0000                    0.44      Tb |m| 5.87 to 5.89
↑ x3 y3 z3 x(y2-z2) y(z2-x2) z(x2-y2) xyz, ↓ x(y2-z2)       0.0000                    0.45      Tb |m| 5.87 to 5.89
↑ x3 y3 z3 x(y2-z2) y(z2-x2) z(x2-y2) xyz, ↓ y3             0.0000                    0.44      Tb |m| 5.87 to 5.89
↑ x3 y3 z3 x(y2-z2) y(z2-x2) z(x2-y2) xyz, ↓ z3             0.0000                    0.44      Tb |m| 5.87 to 5.89
↑ x3 y3 z3 x(y2-z2) y(z2-x2) z(x2-y2) xyz, ↓ z(x2-y2)       0.0008                    0.45      Tb |m| 5.87 to 5.88
↑ x3 y3 z3 x(y2-z2) y(z2-x2) z(x2-y2) xyz, ↓ xyz            0.0226                    0.44      Tb |m| 5.87 to 5.88
↑ z3 xz2 yz2 z(x2-y2) xyz x(x2-3y2) y(3x2-y2), ↓ x(x2-3y2)  0.3747                    0.27      Tb |m| 0.01 to 5.89
↑ x3 y3 z3 x(y2-z2) y(z2-x2) z(x2-y2) xyz, ↓ x3             0.7744                    0.00      Tb |m| 0.00 to 5.89

The routes to the ground state at that U, polymorph S6. Each is named for its start, which the run is free to leave. The fillings tried have the nominal charge's count of electrons, or one within an electron of it. Where none of them beat the state that the search began with, an element's lowest filling is that state's
route                          E (eV)         gap (eV)  moments (μB)
lowest of all                  -168679.20489  0.445     Tb |m| 5.87 to 5.89
each element's lowest filling  -168679.20487  0.443     Tb |m| 5.87 to 5.89
Our code's search              not converged            none
U-ramping                      not converged            none

Unlike fillings after relaxation of the cell and atoms in r²SCAN+U+D4, polymorph S6. The spin orders are calculated on filling 2
state                      atoms  volume (Å³ an atom)  space group  E (eV)         gap (eV)  moments (μB)
filling 1                  64     12.12                Cm           -168684.11663  0.346     Tb |m| 5.87 to 5.88
filling 2                  64     12.121               Cm           -168684.11706  0.345     Tb |m| 5.87 to 5.88
filling 3 (stopped short)  64     12.081               P1           -168671.61271  0.0       Tb |m| 0.00 to 5.89

The primitive cell to which the supercells and wavevectors below refer, and its spins, polymorph S6
a =  -1.8422  -3.1956   0.0017  (Å; length 3.689)
b =  -3.6886   0.0023   0.0001  (Å; length 3.689)
c =  -1.8381   1.0610 -65.7883  (Å; length 65.823)
element  fractional position   moment (μB)
Tb       0.1233 0.6295 0.9259  +5.88
Tb       0.7578 0.3557 0.8248  +5.88
Tb       0.0729 0.7219 0.7753  +5.87
Tb       0.8067 0.2635 0.9754  +5.87
Tb       0.0400 0.7888 0.6758  +5.88
Tb       0.6762 0.5329 0.5747  +5.88
Tb       0.9929 0.9002 0.5252  +5.87
Tb       0.7231 0.4219 0.7253  +5.87
Tb       0.9591 0.9672 0.4256  +5.88
Tb       0.5934 0.7072 0.3246  +5.88
Tb       0.9100 0.0738 0.2751  +5.87
Tb       0.6424 0.6001 0.4752  +5.87
Tb       0.8756 0.1395 0.1755  +5.88
Tb       0.8409 0.1983 0.0749  +5.88
Tb       0.1574 0.5642 0.0255  +5.87
Tb       0.5605 0.7731 0.2250  +5.87

The lowest order after its own relaxation in r²SCAN+U+D4, polymorph S6. A supercell has its own k-mesh, so this energy doesn't compare with the primitive cell's
state         atoms  volume (Å³ an atom)  space group  E (eV)         gap (eV)  moments (μB)
lowest order  128    12.121               Cm           -337368.31808  0.523     Tb |m| 5.87 to 5.89



Our DFT code, the run with spin–orbit coupling, polymorph S6. Fully relativistic potentials give this energy a zero of its own.
r²SCAN+U gives a shell that isn't half full too little orbital moment, in an f shell by several times, so its orbital and total moments here are unreliable
Magnetization: |M| = 23.8485 μB,  M = (-23.8485, +0.0008, +0.0001) μB
E sigma→0 (E₀):  -336726.218442 eV
Magnetization: |M| = 23.8485 μB,  M = (-23.8485, +0.0009, +0.0001) μB
E sigma→0 (E₀):  -336726.218449 eV
--- Hubbard shell moments (per corrected site; Tr N in electrons; μ in μ_B) ---
  shell 0 (Tb): Tr N=8.0155  μ_S=(-5.8823, +0.0001, -0.0001)  μ_L=(-0.4146, +0.0012, -0.0005)  μ=(-6.2970, +0.0013, -0.0006)
  shell 1 (Tb): Tr N=8.0147  μ_S=(-5.8832, +0.0000, +0.0000)  μ_L=(-0.4027, +0.0004, +0.0001)  μ=(-6.2859, +0.0004, +0.0001)
  shell 2 (Tb): Tr N=8.0200  μ_S=(-5.8790, +0.0002, +0.0002)  μ_L=(-0.4093, +0.0032, +0.0027)  μ=(-6.2883, +0.0034, +0.0029)
  shell 3 (Tb): Tr N=8.0204  μ_S=(-5.8788, -0.0001, -0.0001)  μ_L=(-0.4093, -0.0015, -0.0015)  μ=(-6.2881, -0.0016, -0.0016)
  shell 4 (Tb): Tr N=8.0156  μ_S=(-5.8822, -0.0001, +0.0001)  μ_L=(-0.4147, -0.0011, +0.0005)  μ=(-6.2969, -0.0012, +0.0006)
  (the other shells' lines are left out)

Our DFT code, high-frequency dielectric tensor by linear response in HSE06, polymorph S6, and the hybrid's share of exact exchange
  5.660    0.015    0.011
  0.015    5.684   -0.009
  0.011   -0.009    4.315
3 / trace = 3 / 15.659 = 0.192
Our DFT code warned that the k-mesh looks too coarse for this response.

The calculations on polymorph S6 stopped here
The hybrid's relaxation didn't end.

### Limits

An order is the lowest only among the collinear ones that were tried, and on the one state of the open shells that they started from. Any temperature is for classical spins with fitted couplings. For an open f shell that isn't half filled, those leave out the shell's large anisotropy, and the temperature is no prediction.

## Charges and bonding of Tb2H5Cl in polymorph S6

It is one ordered structure, in space group P1.

Bader's analysis divides space at the surfaces across which the electron density has no gradient, so that each nucleus has a basin. The basins were found in the density of all electrons, rebuilt from the projector-augmented waves, with the weights of Yu and Trinkle in critic2. The smooth valence density was then added up in them, since a grid can't resolve the cusps at the nuclei.

The cell has 64 atoms, and these vectors in Å, which fix the axes x, y and z and all fractional coordinates: a₁ = (3.6932, -0.0001, -0.0002); a₂ = (1.8465, 3.1984, -0.0006); a₃ = (1.8386, -1.0360, 65.4572). The 4f electrons of Tb are kept in the core, so their levels, moments and transitions are left out. The density is that of r²SCAN+rVV10 in VASP at 600 eV, on a 7×7×1 mesh of k-points, and is tabulated on a grid of 54×54×960 points.

```
       N       E                     dE             d eps       ncg     rms          rms(c)
DAV:   1     0.110378319776E+04    0.11038E+04   -0.11542E+05  8900   0.141E+03
DAV:   2    -0.583979615994E+03   -0.16878E+04   -0.15899E+04  8934   0.406E+02
DAV:   3    -0.786880918719E+03   -0.20290E+03   -0.19534E+03 11704   0.963E+01
DAV:   4    -0.795468604239E+03   -0.85877E+01   -0.85340E+01 11064   0.183E+01
DAV:   5    -0.795693616659E+03   -0.22501E+00   -0.22486E+00 12552   0.345E+00
DAV:   6    -0.795700923546E+03   -0.73069E-02   -0.73056E-02 12264   0.568E-01    0.123E+02
DAV:   7    -0.758774916462E+03    0.36926E+02   -0.71339E+00  9810   0.825E+00    0.111E+02
DAV:   8    -0.748472428156E+03    0.10302E+02   -0.15505E+01 10824   0.103E+01    0.542E+01
DAV:   9    -0.749345885668E+03   -0.87346E+00   -0.23549E+01 11264   0.103E+01    0.177E+01
DAV:  10    -0.750096871528E+03   -0.75099E+00   -0.51362E+00 11006   0.447E+00    0.194E+01
DAV:  11    -0.750419729334E+03   -0.32286E+00   -0.18172E-01 10824   0.941E-01    0.230E+01
DAV:  12    -0.748312607054E+03    0.21071E+01   -0.49738E+00  9936   0.533E+00    0.932E+00
DAV:  13    -0.748283772407E+03    0.28835E-01   -0.20756E+00 11424   0.283E+00    0.685E+00
DAV:  14    -0.748253356084E+03    0.30416E-01   -0.10023E-01 11072   0.705E-01    0.667E+00
DAV:  15    -0.748250911378E+03    0.24447E-02   -0.41857E-03 11152   0.135E-01    0.638E+00
DAV:  16    -0.748086739886E+03    0.16417E+00   -0.13223E-01 11070   0.108E+00    0.468E+00
DAV:  17    -0.748062063151E+03    0.24677E-01   -0.12289E-01 11312   0.735E-01    0.394E+00
DAV:  18    -0.748060194002E+03    0.18691E-02   -0.16470E-02 10236   0.270E-01    0.379E+00
DAV:  19    -0.748051617988E+03    0.85760E-02   -0.87848E-04 11248   0.980E-02    0.363E+00
DAV:  20    -0.748027459303E+03    0.24159E-01   -0.18049E-02 10878   0.298E-01    0.304E+00
DAV:  21    -0.748025802302E+03    0.16570E-02   -0.32543E-03 10832   0.123E-01    0.297E+00
DAV:  22    -0.748028408060E+03   -0.26058E-02   -0.39188E-04 10288   0.433E-02    0.304E+00
DAV:  23    -0.747999003799E+03    0.29404E-01   -0.42160E-02 10264   0.312E-01    0.170E+00
DAV:  24    -0.747994555812E+03    0.44480E-02   -0.46998E-03 11206   0.151E-01    0.127E+00
DAV:  25    -0.747993731043E+03    0.82477E-03   -0.73512E-04 11032   0.537E-02    0.117E+00
DAV:  26    -0.747993675563E+03    0.55480E-04   -0.16043E-05  6954   0.112E-02    0.117E+00
DAV:  27    -0.747993425990E+03    0.24957E-03   -0.18664E-05  6304   0.846E-03    0.115E+00
DAV:  28    -0.747990897611E+03    0.25284E-02   -0.13240E-03 10188   0.835E-02    0.875E-01
DAV:  29    -0.747988793450E+03    0.21042E-02   -0.14503E-03 11784   0.226E-01    0.582E-01
DAV:  30    -0.747988580563E+03    0.21289E-03   -0.32648E-03 11120   0.141E-01    0.445E-01
DAV:  31    -0.747988838380E+03   -0.25782E-03   -0.85625E-04 10112   0.601E-02    0.491E-01
DAV:  32    -0.747988786484E+03    0.51896E-04   -0.14817E-05  6744   0.100E-02    0.484E-01
DAV:  33    -0.747988664693E+03    0.12179E-03   -0.17492E-05  6464   0.146E-02    0.464E-01
DAV:  34    -0.747987839771E+03    0.82492E-03   -0.93058E-04 10192   0.618E-02    0.268E-01
DAV:  35    -0.747987830275E+03    0.94955E-05   -0.16855E-04  9712   0.286E-02
   1 F= -.74798783E+03 E0= -.74798783E+03  d E =-.424914E-14
```

This is critic2's table, with the atoms in order of atomic number. Volumes are in bohr³, each of 0.14818 Å³. The last column has the valence electrons in each basin, and the columns cp, ncp and mult, which label the sites, aren't used. Nor are Pop and Lap, the sums of the whole density and its Laplacian, which the cusps spoil.

```
* Integrated atomic properties
# Integrable properties 1 to 4
# Id   cp   ncp   Name  Z   mult     Volume            Pop             Lap          electrons
  1    1    1      H    1   --   5.04384318E+01  1.62010613E+00 -3.51473603E-01  1.60471864E+00
  2    2    2      H    1   --   5.18502024E+01  1.61405364E+00 -1.04234638E+00  1.59860360E+00
  3    3    3      H    1   --   4.95688740E+01  1.61007476E+00 -1.00626508E-01  1.59232652E+00
  4    4    4      H    1   --   4.95548774E+01  1.61012955E+00  1.14741331E+00  1.59219982E+00
  5    5    5      H    1   --   5.26618487E+01  1.61771638E+00 -1.27721459E-01  1.60246984E+00
  6    6    6      H    1   --   5.18555609E+01  1.61351238E+00 -8.66887150E-01  1.59818825E+00
  7    7    7      H    1   --   5.21293035E+01  1.62685698E+00  5.79587213E-01  1.60808735E+00
  8    8    8      H    1   --   5.26795706E+01  1.61812790E+00 -4.94344743E-01  1.60301099E+00
  9    9    9      H    1   --   5.21445781E+01  1.62685741E+00  2.44391840E+00  1.60825117E+00
  10   10   10     H    1   --   5.04356921E+01  1.62048687E+00 -3.22811198E-01  1.60497323E+00
  11   11   11     H    1   --   5.18421101E+01  1.61332353E+00 -1.67994814E+00  1.59787810E+00
  12   12   12     H    1   --   5.18577376E+01  1.61385593E+00 -6.21800785E-01  1.59854801E+00
  13   13   13     H    1   --   4.95602772E+01  1.61017852E+00  1.88252066E+00  1.59224317E+00
  14   14   14     H    1   --   4.95628939E+01  1.61011514E+00  1.33194680E+00  1.59234094E+00
  15   15   15     H    1   --   5.26425122E+01  1.61757358E+00 -1.23654407E+00  1.60244471E+00
  16   16   16     H    1   --   5.04419991E+01  1.61993379E+00 -3.24924632E-01  1.60441350E+00
  17   17   17     H    1   --   5.21330716E+01  1.62681590E+00  1.15678642E+00  1.60822645E+00
  18   18   18     H    1   --   5.27103475E+01  1.61849569E+00 -2.01255391E+00  1.60325843E+00
  19   19   19     H    1   --   5.21448526E+01  1.62694451E+00  3.31938623E+00  1.60817878E+00
  20   20   20     H    1   --   5.04191114E+01  1.61995957E+00  1.54664039E-01  1.60455353E+00
  21   21   21     H    1   --   5.04205355E+01  1.61970448E+00 -5.20535671E-01  1.60434096E+00
  22   22   22     H    1   --   5.18311833E+01  1.61347471E+00 -5.52618557E-01  1.59809788E+00
  23   23   23     H    1   --   4.95631499E+01  1.61011279E+00  5.25570357E+00  1.59229822E+00
  24   24   24     H    1   --   4.95597905E+01  1.61004593E+00 -6.71560478E-01  1.59230481E+00
  25   25   25     H    1   --   5.26317207E+01  1.61769263E+00 -2.81472023E+00  1.60259581E+00
  26   26   26     H    1   --   5.18419920E+01  1.61339821E+00 -5.37328141E-01  1.59800952E+00
  27   27   27     H    1   --   5.21320262E+01  1.62683111E+00  4.08978972E+00  1.60823798E+00
  28   28   28     H    1   --   5.26654441E+01  1.61792437E+00 -8.05430653E-01  1.60279714E+00
  29   29   29     H    1   --   5.21359044E+01  1.62683950E+00 -5.15019692E-01  1.60817741E+00
  30   30   30     H    1   --   5.04081010E+01  1.61975879E+00  6.64404066E-01  1.60439611E+00
  31   31   31     H    1   --   5.03881552E+01  1.61976624E+00 -1.60372596E-01  1.60438960E+00
  32   32   32     H    1   --   5.18237845E+01  1.61348873E+00 -4.31869001E-01  1.59807611E+00
  33   33   33     H    1   --   4.95456789E+01  1.60998140E+00  3.25751989E+00  1.59223032E+00
  34   34   34     H    1   --   4.95519618E+01  1.61005226E+00  1.23252489E+00  1.59226485E+00
  35   35   35     H    1   --   5.26854010E+01  1.61805253E+00  3.59830510E-01  1.60293349E+00
  36   36   36     H    1   --   5.18098260E+01  1.61355855E+00 -2.81402340E-01  1.59817833E+00
  37   37   37     H    1   --   5.21249697E+01  1.62680420E+00 -1.22511821E-01  1.60814732E+00
  38   38   38     H    1   --   5.26293683E+01  1.61759931E+00  1.71788896E-01  1.60249091E+00
  39   39   39     H    1   --   5.21264533E+01  1.62682198E+00 -2.88206037E+00  1.60823193E+00
  40   40   40     H    1   --   5.04302480E+01  1.62011489E+00 -6.02469804E-01  1.60475877E+00
  41   41   41     Cl   17  --   1.92015719E+02  1.74170517E+01 -3.56651307E-01  7.68042815E+00
  42   42   42     Cl   17  --   1.91954353E+02  1.73288203E+01  1.64720449E-01  7.67859008E+00
  43   43   43     Cl   17  --   1.91970355E+02  1.72894835E+01 -8.77826328E-01  7.67858925E+00
  44   44   44     Cl   17  --   1.92035433E+02  1.81798678E+01  1.71220979E-01  7.68036232E+00
  45   45   45     Cl   17  --   1.91947653E+02  1.75596668E+01 -3.65575560E-01  7.67876600E+00
  46   46   46     Cl   17  --   1.91983482E+02  1.77167427E+01 -2.05445631E-01  7.68009650E+00
  47   47   47     Cl   17  --   1.90221700E+02  1.76746707E+01 -1.04923341E-01  7.67976031E+00
  48   48   48     Cl   17  --   1.90178099E+02  1.73508695E+01 -1.26748347E-01  7.67854861E+00
  49   49   49     Tb   65  --   1.00447887E+02  6.00822135E+01  1.14264830E-01  7.14104996E+00
  50   50   50     Tb   65  --   1.00414795E+02  6.20646994E+01  1.51537485E-01  7.14017706E+00
  51   51   51     Tb   65  --   1.03580389E+02  6.17335596E+01  6.06121393E-01  7.17279044E+00
  52   52   52     Tb   65  --   1.03625657E+02  6.11219518E+01 -7.77222801E-01  7.17353201E+00
  53   53   53     Tb   65  --   1.00459586E+02  6.08563785E+01 -1.61195903E+00  7.14079220E+00
  54   54   54     Tb   65  --   1.00425059E+02  6.25392047E+01 -1.05827056E-01  7.14058941E+00
  55   55   55     Tb   65  --   1.03623546E+02  6.00659976E+01 -2.09729470E-01  7.17378041E+00
  56   56   56     Tb   65  --   1.03655603E+02  7.15437079E+01  1.22787351E-02  7.17394530E+00
  57   57   57     Tb   65  --   1.00454224E+02  6.59381017E+01 -3.85264819E+00  7.14086411E+00
  58   58   58     Tb   65  --   1.00443387E+02  6.28538305E+01  1.07468336E+00  7.14103425E+00
  59   59   59     Tb   65  --   1.03637625E+02  6.30591200E+01 -1.61647941E+00  7.17441411E+00
  60   60   60     Tb   65  --   1.03658788E+02  6.23115236E+01  9.18446390E-01  7.17423860E+00
  61   61   61     Tb   65  --   1.00430511E+02  6.22618300E+01 -1.91432308E+00  7.14127062E+00
  62   62   62     Tb   65  --   1.00441078E+02  5.97641247E+01 -7.37664075E-01  7.14104476E+00
  63   63   63     Tb   65  --   1.03600290E+02  6.00277273E+01  5.50817665E-01  7.17321867E+00
  64   64   64     Tb   65  --   1.03617799E+02  6.16846367E+01  2.13102966E+00  7.17424481E+00
------------------------------------------------------------------------------------------------
  Sum                            5.21776256E+03  1.20313292E+03  2.95319325E-12  2.40000000E+02
```

critic2 took 10.1 s, reading the grids included, with 16 threads (AMD EPYC).

The basins hold 240.000 of the cell's 240 valence electrons, and fill 773.19 of its 773.19 Å³. An atom's charge is the valence count that the calculation gives it, less the electrons N in its basin. Its radius is that of a sphere of the basin's volume.

| Site | Atoms | Fractional position | Valence | N | Charge (e) | Volume (Å³) | Radius (Å) |
| --- | --- | --- | --- | --- | --- | --- | --- |
| Tb1 | 1 | 0.371 0.875 0.075 | 9 | 7.141 | +1.859 | 14.88 | 1.53 |
| Tb2 | 1 | 0.643 0.243 0.175 | 9 | 7.140 | +1.860 | 14.88 | 1.53 |
| Tb3 | 1 | 0.278 0.925 0.224 | 9 | 7.173 | +1.827 | 15.35 | 1.54 |
| Tb4 | 1 | 0.737 0.193 0.025 | 9 | 7.173 | +1.827 | 15.36 | 1.54 |
| Tb5 | 1 | 0.211 0.958 0.325 | 9 | 7.141 | +1.859 | 14.89 | 1.53 |
| Tb6 | 1 | 0.468 0.326 0.425 | 9 | 7.141 | +1.859 | 14.88 | 1.53 |
| Tb7 | 1 | 0.100 0.009 0.475 | 9 | 7.174 | +1.826 | 15.36 | 1.54 |
| Tb8 | 1 | 0.578 0.275 0.275 | 9 | 7.174 | +1.826 | 15.36 | 1.54 |
| Tb9 | 1 | 0.033 0.041 0.575 | 9 | 7.141 | +1.859 | 14.89 | 1.53 |
| Tb10 | 1 | 0.291 0.406 0.675 | 9 | 7.141 | +1.859 | 14.88 | 1.53 |
| Tb11 | 1 | 0.924 0.088 0.725 | 9 | 7.174 | +1.826 | 15.36 | 1.54 |
| Tb12 | 1 | 0.400 0.359 0.525 | 9 | 7.174 | +1.826 | 15.36 | 1.54 |
| Tb13 | 1 | 0.859 0.121 0.825 | 9 | 7.141 | +1.859 | 14.88 | 1.53 |
| Tb14 | 1 | 0.801 0.159 0.925 | 9 | 7.141 | +1.859 | 14.88 | 1.53 |
| Tb15 | 1 | 0.436 0.843 0.974 | 9 | 7.173 | +1.827 | 15.35 | 1.54 |
| Tb16 | 1 | 0.225 0.438 0.775 | 9 | 7.174 | +1.826 | 15.35 | 1.54 |
| H1 | 1 | 0.715 0.204 0.059 | 1 | 1.605 | -0.605 | 7.47 | 1.21 |
| H2 | 1 | 0.621 0.254 0.209 | 1 | 1.599 | -0.599 | 7.68 | 1.22 |
| H3 | 1 | 0.041 0.541 0.070 | 1 | 1.592 | -0.592 | 7.35 | 1.21 |
| H4 | 1 | 0.974 0.577 0.179 | 1 | 1.592 | -0.592 | 7.34 | 1.21 |
| H5 | 1 | 0.601 0.264 0.240 | 1 | 1.603 | -0.603 | 7.80 | 1.23 |
| H6 | 1 | 0.393 0.865 0.041 | 1 | 1.598 | -0.598 | 7.68 | 1.22 |
| H7 | 1 | 0.944 0.592 0.225 | 1 | 1.608 | -0.608 | 7.72 | 1.23 |
| H8 | 1 | 0.413 0.854 0.009 | 1 | 1.603 | -0.603 | 7.81 | 1.23 |
| H9 | 1 | 0.070 0.526 0.024 | 1 | 1.608 | -0.608 | 7.73 | 1.23 |
| H10 | 1 | 0.300 0.914 0.190 | 1 | 1.605 | -0.605 | 7.47 | 1.21 |
| H11 | 1 | 0.234 0.947 0.291 | 1 | 1.598 | -0.598 | 7.68 | 1.22 |
| H12 | 1 | 0.445 0.337 0.459 | 1 | 1.599 | -0.599 | 7.68 | 1.22 |
| H13 | 1 | 0.880 0.623 0.321 | 1 | 1.592 | -0.592 | 7.34 | 1.21 |
| H14 | 1 | 0.798 0.660 0.429 | 1 | 1.592 | -0.592 | 7.34 | 1.21 |
| H15 | 1 | 0.423 0.347 0.490 | 1 | 1.602 | -0.602 | 7.80 | 1.23 |
| H16 | 1 | 0.555 0.286 0.309 | 1 | 1.604 | -0.604 | 7.47 | 1.21 |
| H17 | 1 | 0.767 0.676 0.475 | 1 | 1.608 | -0.608 | 7.73 | 1.23 |
| H18 | 1 | 0.255 0.936 0.259 | 1 | 1.603 | -0.603 | 7.81 | 1.23 |
| H19 | 1 | 0.912 0.608 0.274 | 1 | 1.608 | -0.608 | 7.73 | 1.23 |
| H20 | 1 | 0.124 0.997 0.440 | 1 | 1.605 | -0.605 | 7.47 | 1.21 |
| H21 | 1 | 0.376 0.370 0.560 | 1 | 1.604 | -0.604 | 7.47 | 1.21 |
| H22 | 1 | 0.268 0.417 0.709 | 1 | 1.598 | -0.598 | 7.68 | 1.22 |
| H23 | 1 | 0.702 0.706 0.571 | 1 | 1.592 | -0.592 | 7.34 | 1.21 |
| H24 | 1 | 0.621 0.741 0.679 | 1 | 1.592 | -0.592 | 7.34 | 1.21 |
| H25 | 1 | 0.247 0.427 0.741 | 1 | 1.603 | -0.603 | 7.80 | 1.23 |
| H26 | 1 | 0.056 0.030 0.541 | 1 | 1.598 | -0.598 | 7.68 | 1.22 |
| H27 | 1 | 0.590 0.755 0.726 | 1 | 1.608 | -0.608 | 7.73 | 1.23 |
| H28 | 1 | 0.077 0.020 0.509 | 1 | 1.603 | -0.603 | 7.80 | 1.23 |
| H29 | 1 | 0.734 0.692 0.524 | 1 | 1.608 | -0.608 | 7.73 | 1.23 |
| H30 | 1 | 0.947 0.078 0.690 | 1 | 1.604 | -0.604 | 7.47 | 1.21 |
| H31 | 1 | 0.202 0.449 0.810 | 1 | 1.604 | -0.604 | 7.47 | 1.21 |
| H32 | 1 | 0.779 0.171 0.958 | 1 | 1.598 | -0.598 | 7.68 | 1.22 |
| H33 | 1 | 0.528 0.786 0.821 | 1 | 1.592 | -0.592 | 7.34 | 1.21 |
| H34 | 1 | 0.132 0.494 0.929 | 1 | 1.592 | -0.592 | 7.34 | 1.21 |
| H35 | 1 | 0.759 0.181 0.990 | 1 | 1.603 | -0.603 | 7.81 | 1.23 |
| H36 | 1 | 0.881 0.110 0.791 | 1 | 1.598 | -0.598 | 7.68 | 1.22 |
| H37 | 1 | 0.102 0.510 0.975 | 1 | 1.608 | -0.608 | 7.72 | 1.23 |
| H38 | 1 | 0.902 0.099 0.759 | 1 | 1.603 | -0.603 | 7.80 | 1.23 |
| H39 | 1 | 0.558 0.771 0.774 | 1 | 1.608 | -0.608 | 7.72 | 1.23 |
| H40 | 1 | 0.458 0.831 0.940 | 1 | 1.605 | -0.605 | 7.47 | 1.21 |
| Cl1 | 1 | 0.687 0.217 0.102 | 7 | 7.680 | -0.680 | 28.45 | 1.89 |
| Cl2 | 1 | 0.327 0.901 0.148 | 7 | 7.679 | -0.679 | 28.44 | 1.89 |
| Cl3 | 1 | 0.526 0.300 0.352 | 7 | 7.679 | -0.679 | 28.45 | 1.89 |
| Cl4 | 1 | 0.152 0.983 0.398 | 7 | 7.680 | -0.680 | 28.46 | 1.89 |
| Cl5 | 1 | 0.348 0.383 0.602 | 7 | 7.679 | -0.679 | 28.44 | 1.89 |
| Cl6 | 1 | 0.975 0.064 0.648 | 7 | 7.680 | -0.680 | 28.45 | 1.89 |
| Cl7 | 1 | 0.175 0.463 0.852 | 7 | 7.680 | -0.680 | 28.19 | 1.89 |
| Cl8 | 1 | 0.486 0.817 0.897 | 7 | 7.678 | -0.678 | 28.18 | 1.89 |

For an error bar the charges were found again in r²SCAN with lighter settings: 500 eV, a 3×3×1 mesh, a grid of 48×48×800 points and no rVV10.

```
* Integrated atomic properties
# Integrable properties 1 to 4
# Id   cp   ncp   Name  Z   mult     Volume            Pop             Lap          electrons
  1    1    1      H    1   --   5.05231063E+01  1.63056166E+00  8.34769973E-01  1.61472338E+00
  2    2    2      H    1   --   5.17284491E+01  1.61848135E+00  1.17962694E+00  1.60250670E+00
  3    3    3      H    1   --   4.98198985E+01  1.61545489E+00 -2.38164179E-01  1.59746282E+00
  4    4    4      H    1   --   4.98213936E+01  1.61553854E+00 -1.56772852E+00  1.59754219E+00
  5    5    5      H    1   --   5.26623811E+01  1.62698030E+00  7.45581808E-01  1.61149408E+00
  6    6    6      H    1   --   5.17592843E+01  1.61847665E+00  2.66789847E-01  1.60255566E+00
  7    7    7      H    1   --   5.25358640E+01  1.63655516E+00 -6.81111529E-01  1.61756784E+00
  8    8    8      H    1   --   5.26409758E+01  1.62680917E+00  9.51307463E-02  1.61127887E+00
  9    9    9      H    1   --   5.25552199E+01  1.63679225E+00 -5.11304967E-01  1.61780734E+00
  10   10   10     H    1   --   5.04658465E+01  1.62965281E+00  2.19489106E-01  1.61378761E+00
  11   11   11     H    1   --   5.17825410E+01  1.61895419E+00  2.87248927E+00  1.60303379E+00
  12   12   12     H    1   --   5.17603982E+01  1.61896962E+00  1.58375353E+00  1.60301371E+00
  13   13   13     H    1   --   4.98156153E+01  1.61544035E+00 -5.28398107E+00  1.59744679E+00
  14   14   14     H    1   --   4.98267764E+01  1.61553675E+00 -1.92231000E+00  1.59752661E+00
  15   15   15     H    1   --   5.26735914E+01  1.62752147E+00  1.85971750E+00  1.61204073E+00
  16   16   16     H    1   --   5.05604201E+01  1.63088604E+00  2.67385726E+00  1.61507103E+00
  17   17   17     H    1   --   5.25353940E+01  1.63665118E+00 -3.43202070E+00  1.61767421E+00
  18   18   18     H    1   --   5.26768762E+01  1.62721622E+00  3.62685868E+00  1.61171579E+00
  19   19   19     H    1   --   5.25560572E+01  1.63682440E+00 -1.20690066E+01  1.61783181E+00
  20   20   20     H    1   --   5.04804595E+01  1.62976554E+00  1.05064892E+00  1.61389432E+00
  21   21   21     H    1   --   5.05180283E+01  1.63025611E+00  1.17237370E+00  1.61443272E+00
  22   22   22     H    1   --   5.17786400E+01  1.61953535E+00  1.69577341E+00  1.60355709E+00
  23   23   23     H    1   --   4.98226178E+01  1.61546026E+00  3.90185053E-01  1.59747995E+00
  24   24   24     H    1   --   4.98184543E+01  1.61547402E+00  1.33691911E-01  1.59749340E+00
  25   25   25     H    1   --   5.26623656E+01  1.62777995E+00  1.70225399E+00  1.61229795E+00
  26   26   26     H    1   --   5.17992740E+01  1.61954740E+00  1.49328380E+00  1.60361978E+00
  27   27   27     H    1   --   5.25365343E+01  1.63659085E+00 -1.86385630E-01  1.61761632E+00
  28   28   28     H    1   --   5.26801758E+01  1.62767376E+00  2.07864974E+00  1.61218759E+00
  29   29   29     H    1   --   5.25433754E+01  1.63669728E+00 -9.85467375E-01  1.61772455E+00
  30   30   30     H    1   --   5.04958097E+01  1.63008922E+00  8.79060854E-01  1.61425723E+00
  31   31   31     H    1   --   5.04596189E+01  1.62977310E+00  2.12054941E+00  1.61392496E+00
  32   32   32     H    1   --   5.17134510E+01  1.61812420E+00  4.72938717E-01  1.60218117E+00
  33   33   33     H    1   --   4.98119654E+01  1.61551526E+00 -7.61875523E+00  1.59751745E+00
  34   34   34     H    1   --   4.98107822E+01  1.61553787E+00 -7.03921678E-01  1.59752054E+00
  35   35   35     H    1   --   5.26520171E+01  1.62677583E+00 -3.67557480E-02  1.61127129E+00
  36   36   36     H    1   --   5.17369591E+01  1.61914467E+00  3.10910923E+00  1.60318609E+00
  37   37   37     H    1   --   5.25423520E+01  1.63670220E+00 -8.61904899E-01  1.61770354E+00
  38   38   38     H    1   --   5.26642404E+01  1.62770726E+00  3.19484129E+00  1.61222294E+00
  39   39   39     H    1   --   5.25248688E+01  1.63668141E+00 -7.78429601E+00  1.61770191E+00
  40   40   40     H    1   --   5.04741331E+01  1.62981445E+00  3.97774195E-01  1.61390725E+00
  41   41   41     Cl   17  --   1.91772206E+02  1.73380337E+01  3.44500926E-01  7.67913706E+00
  42   42   42     Cl   17  --   1.91783642E+02  1.86136409E+01 -4.79348468E-01  7.67909705E+00
  43   43   43     Cl   17  --   1.91790508E+02  1.69815951E+01  2.91668666E-02  7.67907194E+00
  44   44   44     Cl   17  --   1.91799108E+02  1.72337464E+01 -6.30275220E-01  7.67915530E+00
  45   45   45     Cl   17  --   1.91763915E+02  1.70609242E+01 -3.33776674E-01  7.67908935E+00
  46   46   46     Cl   17  --   1.91754965E+02  1.74162605E+01 -3.57690105E-01  7.67907727E+00
  47   47   47     Cl   17  --   1.89988148E+02  1.70470207E+01 -2.18515269E-01  7.67880911E+00
  48   48   48     Cl   17  --   1.89991573E+02  1.76163006E+01 -1.70631013E-01  7.67888713E+00
  49   49   49     Tb   65  --   1.00417925E+02  6.08988382E+01  3.99779568E-02  7.12836516E+00
  50   50   50     Tb   65  --   1.00411412E+02  6.03015026E+01  9.10253286E-01  7.12827606E+00
  51   51   51     Tb   65  --   1.03253412E+02  5.75788234E+01 -9.44047319E-02  7.14955768E+00
  52   52   52     Tb   65  --   1.03236550E+02  5.98108105E+01 -6.09181294E-01  7.14890823E+00
  53   53   53     Tb   65  --   1.00397285E+02  6.59213247E+01  3.88462443E+00  7.12771762E+00
  54   54   54     Tb   65  --   1.00393932E+02  6.26855695E+01  2.18528894E-01  7.12774770E+00
  55   55   55     Tb   65  --   1.03214021E+02  6.07306724E+01  1.09702632E+00  7.14882236E+00
  56   56   56     Tb   65  --   1.03204091E+02  6.84337340E+01  4.00803385E+00  7.14827289E+00
  57   57   57     Tb   65  --   1.00371166E+02  6.22216461E+01 -1.58157438E+00  7.12718280E+00
  58   58   58     Tb   65  --   1.00366677E+02  6.23175555E+01 -1.53891864E+00  7.12723970E+00
  59   59   59     Tb   65  --   1.03185236E+02  6.10262028E+01 -1.63275767E+00  7.14862726E+00
  60   60   60     Tb   65  --   1.03197322E+02  6.38752447E+01 -2.35832346E+00  7.14840351E+00
  61   61   61     Tb   65  --   1.00378789E+02  7.17061206E+01  3.82507776E+00  7.12785783E+00
  62   62   62     Tb   65  --   1.00427585E+02  5.84069425E+01  2.99862293E-01  7.12874407E+00
  63   63   63     Tb   65  --   1.03257800E+02  5.79933227E+01  5.62778670E-01  7.14955910E+00
  64   64   64     Tb   65  --   1.03179082E+02  6.52649742E+01  2.81948095E+00  7.14861377E+00
------------------------------------------------------------------------------------------------
  Sum                            5.21776256E+03  1.20350876E+03  2.27062813E-12  2.39999999E+02
```

critic2 took 8.1 s, reading the grids included, with 16 threads (AMD EPYC).

Then they were found with those settings in the hybrid HSE06.

```
       N       E                     dE             d eps       ncg     rms          rms(c)
DAV:   1    -0.320292177504E+03   -0.32029E+03   -0.74304E+00  1600   0.902E+00    0.316E+00
DAV:   2    -0.320329599753E+03   -0.37422E-01   -0.14522E-01  1808   0.991E-01    0.293E+00
DAV:   3    -0.320317182864E+03    0.12417E-01   -0.47233E-03  1712   0.184E-01    0.226E+00
DAV:   4    -0.320310198597E+03    0.69843E-02   -0.44332E-03  1568   0.151E-01    0.170E+00
DAV:   5    -0.320306990897E+03    0.32077E-02   -0.28186E-03  1552   0.121E-01    0.126E+00
DAV:   6    -0.320305485858E+03    0.15050E-02   -0.11249E-03  1184   0.840E-02    0.942E-01
DAV:   7    -0.320304752846E+03    0.73301E-03   -0.68421E-04  1008   0.697E-02    0.705E-01
DAV:   8    -0.320304397013E+03    0.35583E-03   -0.35579E-04   992   0.522E-02    0.525E-01
DAV:   9    -0.320304223581E+03    0.17343E-03   -0.22545E-04   928   0.419E-02    0.395E-01
DAV:  10    -0.320304141101E+03    0.82480E-04   -0.12565E-04   928   0.314E-02    0.294E-01
DAV:  11    -0.320304102214E+03    0.38887E-04   -0.73076E-05   928   0.243E-02    0.222E-01
DAV:  12    -0.320304084393E+03    0.17822E-04   -0.39442E-05   800   0.177E-02    0.166E-01
DAV:  13    -0.320304076460E+03    0.79324E-05   -0.21628E-05   800   0.133E-02    0.125E-01
DAV:  14    -0.320304073172E+03    0.32880E-05   -0.11451E-05   800   0.963E-03
   1 F= -.32030407E+03 E0= -.32030407E+03  d E =-.190891E-17
```

```
* Integrated atomic properties
# Integrable properties 1 to 4
# Id   cp   ncp   Name  Z   mult     Volume            Pop             Lap          electrons
  1    1    1      H    1   --   5.03125325E+01  1.62115605E+00  8.11489212E-01  1.60554035E+00
  2    2    2      H    1   --   5.14883733E+01  1.60875814E+00  1.25310089E+00  1.59301219E+00
  3    3    3      H    1   --   4.96056340E+01  1.60687926E+00  1.10162192E-01  1.58908203E+00
  4    4    4      H    1   --   4.95996503E+01  1.60689151E+00 -1.64644150E+00  1.58908550E+00
  5    5    5      H    1   --   5.24307033E+01  1.61768876E+00  5.56033493E-01  1.60243013E+00
  6    6    6      H    1   --   5.15104042E+01  1.60859989E+00  2.24193262E-01  1.59290671E+00
  7    7    7      H    1   --   5.22741111E+01  1.62833718E+00 -6.19014473E-01  1.60959354E+00
  8    8    8      H    1   --   5.24177215E+01  1.61766531E+00  8.94852579E-02  1.60237090E+00
  9    9    9      H    1   --   5.22812431E+01  1.62846363E+00 -5.48360785E-01  1.60972947E+00
  10   10   10     H    1   --   5.02545230E+01  1.62027352E+00  2.06803104E-01  1.60461632E+00
  11   11   11     H    1   --   5.15290197E+01  1.60896742E+00  2.53394297E+00  1.59328939E+00
  12   12   12     H    1   --   5.15226417E+01  1.60927168E+00  1.68780202E+00  1.59357062E+00
  13   13   13     H    1   --   4.96034929E+01  1.60688042E+00 -4.59207661E+00  1.58910518E+00
  14   14   14     H    1   --   4.96080595E+01  1.60691566E+00 -1.46364484E+00  1.58912892E+00
  15   15   15     H    1   --   5.24378220E+01  1.61810474E+00  1.63637759E+00  1.60286042E+00
  16   16   16     H    1   --   5.03362516E+01  1.62117409E+00  2.29869271E+00  1.60559196E+00
  17   17   17     H    1   --   5.22690087E+01  1.62836777E+00 -3.44576233E+00  1.60965018E+00
  18   18   18     H    1   --   5.24554489E+01  1.61808478E+00  3.60450649E+00  1.60282291E+00
  19   19   19     H    1   --   5.22775658E+01  1.62840656E+00 -1.18620902E+01  1.60967128E+00
  20   20   20     H    1   --   5.02646100E+01  1.62026657E+00  8.97248192E-01  1.60463037E+00
  21   21   21     H    1   --   5.02945210E+01  1.62060266E+00  1.01963745E+00  1.60498548E+00
  22   22   22     H    1   --   5.15359169E+01  1.60971306E+00  1.55910833E+00  1.59397762E+00
  23   23   23     H    1   --   4.96078354E+01  1.60689532E+00  4.43372818E-01  1.58910551E+00
  24   24   24     H    1   --   4.96025120E+01  1.60687558E+00  1.76890086E-01  1.58909038E+00
  25   25   25     H    1   --   5.24341783E+01  1.61847262E+00  1.51944816E+00  1.60323462E+00
  26   26   26     H    1   --   5.15510194E+01  1.60961522E+00  1.36254968E+00  1.59391796E+00
  27   27   27     H    1   --   5.22651658E+01  1.62829320E+00 -2.46854178E-01  1.60957185E+00
  28   28   28     H    1   --   5.24593926E+01  1.61854801E+00  2.17818097E+00  1.60330518E+00
  29   29   29     H    1   --   5.22693191E+01  1.62835885E+00 -7.51551695E-01  1.60963519E+00
  30   30   30     H    1   --   5.02741875E+01  1.62047852E+00  7.61010013E-01  1.60486024E+00
  31   31   31     H    1   --   5.02410816E+01  1.62021362E+00  1.70783191E+00  1.60459751E+00
  32   32   32     H    1   --   5.14707594E+01  1.60835153E+00  5.14063838E-01  1.59265602E+00
  33   33   33     H    1   --   4.95948271E+01  1.60690977E+00 -6.53407755E+00  1.58912819E+00
  34   34   34     H    1   --   4.95917448E+01  1.60691201E+00 -5.16595625E-01  1.58911754E+00
  35   35   35     H    1   --   5.24251716E+01  1.61757350E+00 -1.00880838E-01  1.60230180E+00
  36   36   36     H    1   --   5.14998740E+01  1.60944698E+00  3.28486870E+00  1.59374640E+00
  37   37   37     H    1   --   5.22772823E+01  1.62844356E+00 -9.38907374E-01  1.60970263E+00
  38   38   38     H    1   --   5.24288497E+01  1.61826902E+00  2.95205983E+00  1.60302365E+00
  39   39   39     H    1   --   5.22548743E+01  1.62831832E+00 -7.92261969E+00  1.60960157E+00
  40   40   40     H    1   --   5.02649647E+01  1.62044195E+00  3.80367731E-01  1.60476995E+00
  41   41   41     Cl   17  --   1.91672176E+02  1.73368221E+01  3.62409776E-01  7.67824045E+00
  42   42   42     Cl   17  --   1.91676445E+02  1.86123042E+01 -5.01804549E-01  7.67812184E+00
  43   43   43     Cl   17  --   1.91689258E+02  1.69802965E+01  6.17245287E-02  7.67819052E+00
  44   44   44     Cl   17  --   1.91697087E+02  1.72323987E+01 -6.63715220E-01  7.67824067E+00
  45   45   45     Cl   17  --   1.91660774E+02  1.70596818E+01 -3.09461870E-01  7.67819443E+00
  46   46   46     Cl   17  --   1.91654589E+02  1.74150483E+01 -3.41910170E-01  7.67820272E+00
  47   47   47     Cl   17  --   1.89886211E+02  1.70457114E+01 -2.33459448E-01  7.67791176E+00
  48   48   48     Cl   17  --   1.89886945E+02  1.76149110E+01 -1.69990265E-01  7.67789241E+00
  49   49   49     Tb   65  --   1.00985634E+02  6.09188372E+01 -1.86646598E-01  7.14767845E+00
  50   50   50     Tb   65  --   1.00972323E+02  6.03214264E+01  9.14959629E-01  7.14748428E+00
  51   51   51     Tb   65  --   1.03956004E+02  5.76053790E+01 -1.64020495E-01  7.17528775E+00
  52   52   52     Tb   65  --   1.03942313E+02  5.98374221E+01 -5.64882564E-01  7.17469675E+00
  53   53   53     Tb   65  --   1.00970852E+02  6.59413541E+01  3.48395570E+00  7.14717464E+00
  54   54   54     Tb   65  --   1.00953209E+02  6.27053863E+01 -2.37576038E-01  7.14691451E+00
  55   55   55     Tb   65  --   1.03919498E+02  6.07572813E+01  1.17844750E+00  7.17464111E+00
  56   56   56     Tb   65  --   1.03928752E+02  6.84606496E+01  4.44450840E+00  7.17449042E+00
  57   57   57     Tb   65  --   1.00940605E+02  6.22417517E+01 -1.51513278E+00  7.14658353E+00
  58   58   58     Tb   65  --   1.00930039E+02  6.23375321E+01 -1.44882158E+00  7.14651819E+00
  59   59   59     Tb   65  --   1.03908794E+02  6.10531811E+01 -1.33965403E+00  7.17481789E+00
  60   60   60     Tb   65  --   1.03923717E+02  6.39022460E+01 -2.32261023E+00  7.17463855E+00
  61   61   61     Tb   65  --   1.00937063E+02  7.17258558E+01  2.84974513E+00  7.14704762E+00
  62   62   62     Tb   65  --   1.00990837E+02  5.84268752E+01  1.03446136E-01  7.14800395E+00
  63   63   63     Tb   65  --   1.03961384E+02  5.80198746E+01  6.31234527E-01  7.17530465E+00
  64   64   64     Tb   65  --   1.03895762E+02  6.52917760E+01  3.38890527E+00  7.17470419E+00
------------------------------------------------------------------------------------------------
  Sum                            5.21776256E+03  1.20350789E+03 -7.49755813E-12  2.39999999E+02
```

The error bar is the root of the sum of the squares of the two changes in each element's mean. It covers the settings and the choice between these two functionals, and not the choice of how to divide space.

| Element | First run (e) | Lighter settings (e) | HSE06 (e) | ± |
| --- | --- | --- | --- | --- |
| Tb | +1.843 | +1.862 | +1.839 | 0.030 |
| H | -0.601 | -0.609 | -0.600 | 0.012 |
| Cl | -0.679 | -0.679 | -0.678 | 0.001 |

Hirshfeld's rule divides space otherwise. It shares the density at each point among the atoms in proportion to their free, neutral densities, and usually gives smaller charges. Here it was applied to the smooth valence density of the first run.

```
* Integrated atomic properties
# Integrable properties 1 to 4
# Id   cp   ncp   Name  Z   mult     Volume            Pop             Lap          electrons
  1    1    1      H    1   --   3.06710676E+01  1.18231432E+00 -4.56552087E-02  1.15199140E+00
  2    2    2      H    1   --   3.08454130E+01  1.17043186E+00 -6.14182489E-02  1.14021512E+00
  3    3    3      H    1   --   3.07130268E+01  1.21097080E+00  5.10664467E-02  1.17372387E+00
  4    4    4      H    1   --   3.07085145E+01  1.21106456E+00  5.52180422E-02  1.17372803E+00
  5    5    5      H    1   --   3.12645927E+01  1.17164534E+00 -6.94017646E-02  1.14220336E+00
  6    6    6      H    1   --   3.08578136E+01  1.17036148E+00 -6.35935726E-02  1.14018688E+00
  7    7    7      H    1   --   3.04197417E+01  1.20023550E+00  1.57000032E-02  1.16174966E+00
  8    8    8      H    1   --   3.12632255E+01  1.17160897E+00 -7.63674296E-02  1.14220545E+00
  9    9    9      H    1   --   3.04222976E+01  1.20019804E+00  1.13807260E-02  1.16176337E+00
  10   10   10     H    1   --   3.06624318E+01  1.18239298E+00 -4.29632618E-02  1.15201338E+00
  11   11   11     H    1   --   3.08595467E+01  1.17039490E+00 -5.40658323E-02  1.14020203E+00
  12   12   12     H    1   --   3.08499426E+01  1.17035612E+00 -6.39773427E-02  1.14018157E+00
  13   13   13     H    1   --   3.07124872E+01  1.21113700E+00  5.31233937E-02  1.17378631E+00
  14   14   14     H    1   --   3.07114436E+01  1.21098837E+00  5.48528208E-02  1.17372163E+00
  15   15   15     H    1   --   3.12565218E+01  1.17161045E+00 -7.48033182E-02  1.14219949E+00
  16   16   16     H    1   --   3.06774835E+01  1.18236306E+00 -3.72950076E-02  1.15199658E+00
  17   17   17     H    1   --   3.04184332E+01  1.20016178E+00  1.03334759E-02  1.16174421E+00
  18   18   18     H    1   --   3.12685752E+01  1.17168485E+00 -6.65362506E-02  1.14224185E+00
  19   19   19     H    1   --   3.04227477E+01  1.20026903E+00  3.17854440E-02  1.16178100E+00
  20   20   20     H    1   --   3.06666539E+01  1.18231823E+00 -4.39578813E-02  1.15197859E+00
  21   21   21     H    1   --   3.06718761E+01  1.18230259E+00 -3.92859600E-02  1.15201194E+00
  22   22   22     H    1   --   3.08458243E+01  1.17036661E+00 -6.19269111E-02  1.14010644E+00
  23   23   23     H    1   --   3.07127379E+01  1.21104912E+00  6.15049401E-02  1.17375087E+00
  24   24   24     H    1   --   3.07097211E+01  1.21097775E+00  5.34857864E-02  1.17368964E+00
  25   25   25     H    1   --   3.12465571E+01  1.17161451E+00 -7.39876838E-02  1.14216503E+00
  26   26   26     H    1   --   3.08553934E+01  1.17036269E+00 -5.92170664E-02  1.14017008E+00
  27   27   27     H    1   --   3.04156890E+01  1.20013510E+00  1.33276583E-02  1.16167146E+00
  28   28   28     H    1   --   3.12584515E+01  1.17165150E+00 -7.45041027E-02  1.14221781E+00
  29   29   29     H    1   --   3.04198251E+01  1.20020221E+00  1.41924336E-02  1.16173619E+00
  30   30   30     H    1   --   3.06643828E+01  1.18231122E+00 -4.34136553E-02  1.15195974E+00
  31   31   31     H    1   --   3.06527180E+01  1.18231345E+00 -4.25708618E-02  1.15194395E+00
  32   32   32     H    1   --   3.08459222E+01  1.17039240E+00 -6.42487562E-02  1.14016143E+00
  33   33   33     H    1   --   3.06925414E+01  1.21095346E+00  5.46974406E-02  1.17366108E+00
  34   34   34     H    1   --   3.06953823E+01  1.21100831E+00  5.16895387E-02  1.17373531E+00
  35   35   35     H    1   --   3.12648236E+01  1.17161400E+00 -7.67463544E-02  1.14219476E+00
  36   36   36     H    1   --   3.08341466E+01  1.17038262E+00 -6.20505578E-02  1.14010538E+00
  37   37   37     H    1   --   3.04187202E+01  1.20020769E+00  1.01925564E-02  1.16173832E+00
  38   38   38     H    1   --   3.12464704E+01  1.17160511E+00 -7.32386777E-02  1.14215152E+00
  39   39   39     H    1   --   3.04124898E+01  1.20011934E+00  1.26671028E-02  1.16165866E+00
  40   40   40     H    1   --   3.06629566E+01  1.18229329E+00 -4.55118449E-02  1.15199238E+00
  41   41   41     Cl   17  --   1.53006830E+02  1.68324779E+01 -1.25515012E+00  7.09047602E+00
  42   42   42     Cl   17  --   1.53008171E+02  1.67441831E+01 -1.25025528E+00  7.08887986E+00
  43   43   43     Cl   17  --   1.53025117E+02  1.67049292E+01 -1.24868549E+00  7.08897122E+00
  44   44   44     Cl   17  --   1.53023192E+02  1.75952849E+01 -1.26540379E+00  7.09043482E+00
  45   45   45     Cl   17  --   1.52999545E+02  1.69751889E+01 -1.25028620E+00  7.08902232E+00
  46   46   46     Cl   17  --   1.52992834E+02  1.71322740E+01 -1.25942643E+00  7.09009238E+00
  47   47   47     Cl   17  --   1.51414521E+02  1.70904822E+01 -1.25510870E+00  7.09002240E+00
  48   48   48     Cl   17  --   1.51414924E+02  1.67666267E+01 -1.25015405E+00  7.08899249E+00
  49   49   49     Tb   65  --   1.77779141E+02  6.14961825E+01  1.22448608E+00  8.59504608E+00
  50   50   50     Tb   65  --   1.77758197E+02  6.34793209E+01  1.21241557E+00  8.59438005E+00
  51   51   51     Tb   65  --   1.67992312E+02  6.30578774E+01  1.53565553E-01  8.54562243E+00
  52   52   52     Tb   65  --   1.68012957E+02  6.24454500E+01  1.52449160E-01  8.54578372E+00
  53   53   53     Tb   65  --   1.77790318E+02  6.22703399E+01  1.22349313E+00  8.59431454E+00
  54   54   54     Tb   65  --   1.77775533E+02  6.39536143E+01  1.22469171E+00  8.59499797E+00
  55   55   55     Tb   65  --   1.67983542E+02  6.13892775E+01  1.60879082E-01  8.54582729E+00
  56   56   56     Tb   65  --   1.68025084E+02  7.28667981E+01  8.61552075E-02  8.54552519E+00
  57   57   57     Tb   65  --   1.77776464E+02  6.73519754E+01  1.19562452E+00  8.59460159E+00
  58   58   58     Tb   65  --   1.77759300E+02  6.42676779E+01  1.22370642E+00  8.59513693E+00
  59   59   59     Tb   65  --   1.67958037E+02  6.43818787E+01  1.46904685E-01  8.54604457E+00
  60   60   60     Tb   65  --   1.67997592E+02  6.36342828E+01  1.49130998E-01  8.54569322E+00
  61   61   61     Tb   65  --   1.77565008E+02  6.36754662E+01  1.21537511E+00  8.59518416E+00
  62   62   62     Tb   65  --   1.77583709E+02  6.11778177E+01  1.21799193E+00  8.59466522E+00
  63   63   63     Tb   65  --   1.67988638E+02  6.13515547E+01  1.58121726E-01  8.54577088E+00
  64   64   64     Tb   65  --   1.67933011E+02  6.30075895E+01  1.50998915E-01  8.54607927E+00
------------------------------------------------------------------------------------------------
  Sum                            5.21776256E+03  1.20313292E+03 -4.72940853E-10  2.40000000E+02
```

critic2 took 21.1 s, reading the grids included, with 16 threads (AMD EPYC).

| Element | Valence | Mean N | Hirshfeld charge (e) | Bader charge (e) |
| --- | --- | --- | --- | --- |
| Tb | 9 | 8.570 | +0.430 | +1.843 |
| H | 1 | 1.154 | -0.154 | -0.601 |
| Cl | 7 | 7.090 | -0.090 | -0.679 |

The nominal charges are oxidation states that were assumed with the composition, and not calculated, so they need not be this structure's. Against them the mean Bader charges are Tb +1.84 for +3 (61%), H -0.60 for -1 (60%) and Cl -0.68 for -1 (68%).

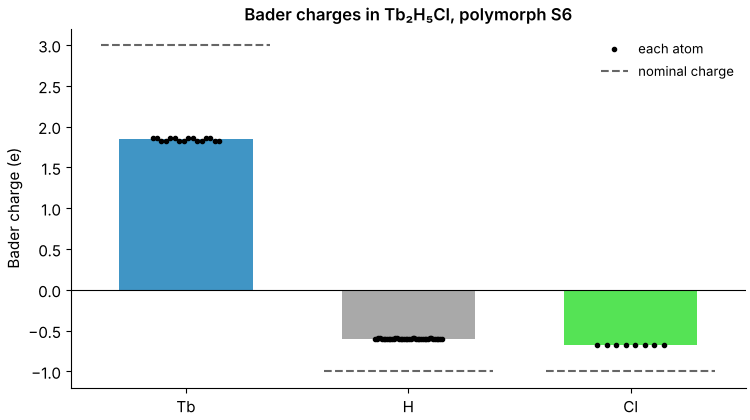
The Bader charge of each atom (dots) and each element's mean (bars), with the assumed nominal charges (dashed).

Neighbours are pairs with no third atom in the sphere that they span, and within 1.2 times either atom's nearest distance, with each distance scaled by the two covalent radii. A contact with under a fifth of the density of the densest one between the same elements is left out, as is one whose line dips twice. Along each pair's straight line the density of all electrons was interpolated, and its least value found. That lies close to the bond critical point of an unbent bond. It is low where closed shells touch, and higher where electrons are shared. Its place divides the distance into two radii.

| Pair | Distance (Å) | In the cell | Least density (e/Å³) | First radius (Å) | Second radius (Å) |
| --- | --- | --- | --- | --- | --- |
| Tb9–Cl5 | 2.771 | 1 | 0.260 | 1.36 | 1.41 |
| Tb10–Cl6 | 2.771 | 1 | 0.260 | 1.36 | 1.41 |
| Tb13–Cl7 | 2.771 | 2 | 0.260 | 1.36 | 1.41 |
| Tb14–Cl8 | 2.771 | 2 | 0.260 | 1.36 | 1.41 |
| Tb1–Cl1 | 2.772 | 3 | 0.260 | 1.36 | 1.41 |
| Tb2–Cl2 | 2.772 | 3 | 0.260 | 1.36 | 1.41 |
| Tb5–Cl3 | 2.772 | 2 | 0.260 | 1.36 | 1.41 |
| Tb6–Cl4 | 2.772 | 2 | 0.260 | 1.36 | 1.41 |
| Tb9–Cl5 | 2.772 | 1 | 0.260 | 1.36 | 1.41 |
| Tb10–Cl6 | 2.772 | 1 | 0.260 | 1.36 | 1.41 |
| Tb13–Cl7 | 2.772 | 1 | 0.259 | 1.36 | 1.41 |
| Tb14–Cl8 | 2.772 | 1 | 0.259 | 1.36 | 1.41 |
| Tb5–Cl3 | 2.773 | 1 | 0.259 | 1.36 | 1.41 |
| Tb6–Cl4 | 2.773 | 1 | 0.259 | 1.36 | 1.41 |
| Tb9–Cl5 | 2.773 | 1 | 0.259 | 1.36 | 1.41 |
| Tb10–Cl6 | 2.773 | 1 | 0.259 | 1.36 | 1.41 |
| Tb3–H7 | 2.133 | 3 | 0.331 | 1.32 | 0.81 |
| Tb4–H9 | 2.133 | 3 | 0.331 | 1.32 | 0.81 |
| Tb7–H17 | 2.133 | 3 | 0.331 | 1.32 | 0.81 |
| Tb8–H19 | 2.133 | 3 | 0.331 | 1.32 | 0.81 |
| Tb11–H27 | 2.133 | 3 | 0.331 | 1.32 | 0.81 |
| Tb12–H29 | 2.133 | 3 | 0.331 | 1.32 | 0.81 |
| Tb15–H37 | 2.133 | 3 | 0.331 | 1.32 | 0.81 |
| Tb16–H39 | 2.133 | 3 | 0.331 | 1.32 | 0.81 |
| Tb5–H13 | 2.148 | 1 | 0.324 | 1.31 | 0.84 |
| Tb1–H3 | 2.149 | 3 | 0.323 | 1.31 | 0.84 |
| Tb2–H4 | 2.149 | 3 | 0.323 | 1.31 | 0.84 |
| Tb5–H13 | 2.149 | 2 | 0.323 | 1.31 | 0.84 |
| Tb6–H14 | 2.149 | 3 | 0.323 | 1.31 | 0.84 |
| Tb9–H23 | 2.149 | 3 | 0.323 | 1.31 | 0.84 |
| Tb10–H24 | 2.149 | 3 | 0.323 | 1.31 | 0.84 |
| Tb13–H33 | 2.149 | 3 | 0.323 | 1.31 | 0.84 |
| Tb14–H34 | 2.149 | 3 | 0.323 | 1.31 | 0.84 |
| Tb1–H6 | 2.214 | 1 | 0.282 | 1.35 | 0.86 |
| Tb2–H2 | 2.214 | 1 | 0.282 | 1.35 | 0.86 |
| Tb6–H12 | 2.214 | 1 | 0.282 | 1.35 | 0.86 |
| Tb9–H26 | 2.214 | 1 | 0.282 | 1.35 | 0.86 |
| Tb10–H22 | 2.214 | 1 | 0.282 | 1.35 | 0.86 |
| Tb13–H36 | 2.214 | 1 | 0.282 | 1.35 | 0.86 |
| Tb14–H32 | 2.214 | 1 | 0.282 | 1.35 | 0.86 |
| Tb5–H11 | 2.215 | 1 | 0.282 | 1.35 | 0.86 |
| Tb16–H31 | 2.251 | 1 | 0.260 | 1.35 | 0.90 |
| Tb3–H10 | 2.252 | 1 | 0.260 | 1.35 | 0.90 |
| Tb4–H1 | 2.252 | 1 | 0.259 | 1.35 | 0.90 |
| Tb7–H20 | 2.252 | 1 | 0.259 | 1.35 | 0.90 |
| Tb8–H16 | 2.252 | 1 | 0.259 | 1.35 | 0.90 |
| Tb11–H30 | 2.252 | 1 | 0.259 | 1.35 | 0.90 |
| Tb12–H21 | 2.252 | 1 | 0.259 | 1.35 | 0.90 |
| Tb15–H40 | 2.252 | 1 | 0.260 | 1.35 | 0.90 |
| Tb16–H25 | 2.267 | 1 | 0.252 | 1.36 | 0.91 |
| Tb3–H18 | 2.268 | 1 | 0.251 | 1.36 | 0.91 |
| Tb4–H35 | 2.268 | 1 | 0.251 | 1.36 | 0.91 |
| Tb7–H28 | 2.268 | 1 | 0.252 | 1.36 | 0.91 |
| Tb8–H5 | 2.268 | 1 | 0.251 | 1.36 | 0.91 |
| Tb11–H38 | 2.268 | 1 | 0.252 | 1.36 | 0.91 |
| Tb12–H15 | 2.268 | 1 | 0.251 | 1.36 | 0.91 |
| Tb15–H8 | 2.268 | 1 | 0.251 | 1.36 | 0.91 |
| Tb13–H31 | 2.356 | 1 | 0.208 | 1.39 | 0.97 |
| Tb1–H1 | 2.357 | 2 | 0.207 | 1.39 | 0.97 |
| Tb2–H10 | 2.357 | 2 | 0.207 | 1.39 | 0.97 |
| Tb5–H16 | 2.357 | 1 | 0.207 | 1.39 | 0.97 |
| Tb6–H20 | 2.357 | 1 | 0.208 | 1.39 | 0.97 |
| Tb9–H21 | 2.357 | 2 | 0.207 | 1.39 | 0.97 |
| Tb10–H30 | 2.357 | 2 | 0.207 | 1.39 | 0.97 |
| Tb14–H40 | 2.357 | 1 | 0.208 | 1.39 | 0.97 |
| Tb1–H1 | 2.358 | 1 | 0.207 | 1.39 | 0.97 |
| Tb2–H10 | 2.358 | 1 | 0.207 | 1.39 | 0.97 |
| Tb5–H16 | 2.358 | 2 | 0.207 | 1.39 | 0.97 |
| Tb6–H20 | 2.358 | 2 | 0.207 | 1.39 | 0.97 |
| Tb9–H21 | 2.358 | 1 | 0.207 | 1.39 | 0.97 |
| Tb10–H30 | 2.358 | 1 | 0.207 | 1.39 | 0.97 |
| Tb13–H31 | 2.358 | 2 | 0.207 | 1.39 | 0.97 |
| Tb14–H40 | 2.358 | 2 | 0.207 | 1.39 | 0.97 |
| Tb3–H5 | 2.369 | 2 | 0.200 | 1.40 | 0.97 |
| Tb4–H8 | 2.369 | 2 | 0.200 | 1.40 | 0.97 |
| Tb7–H15 | 2.369 | 2 | 0.200 | 1.40 | 0.97 |
| Tb8–H18 | 2.369 | 2 | 0.200 | 1.40 | 0.97 |
| Tb11–H25 | 2.369 | 3 | 0.200 | 1.40 | 0.97 |
| Tb12–H28 | 2.369 | 2 | 0.200 | 1.40 | 0.97 |
| Tb15–H35 | 2.369 | 2 | 0.200 | 1.40 | 0.97 |
| Tb16–H38 | 2.369 | 3 | 0.200 | 1.40 | 0.97 |
| Tb3–H5 | 2.370 | 1 | 0.200 | 1.40 | 0.97 |
| Tb4–H8 | 2.370 | 1 | 0.200 | 1.40 | 0.97 |
| Tb7–H15 | 2.370 | 1 | 0.200 | 1.40 | 0.97 |
| Tb8–H18 | 2.370 | 1 | 0.200 | 1.40 | 0.97 |
| Tb12–H28 | 2.370 | 1 | 0.200 | 1.40 | 0.97 |
| Tb15–H35 | 2.370 | 1 | 0.200 | 1.40 | 0.97 |
| Tb3–H2 | 2.373 | 2 | 0.197 | 1.40 | 0.97 |
| Tb4–H6 | 2.373 | 1 | 0.197 | 1.40 | 0.97 |
| Tb7–H12 | 2.373 | 1 | 0.197 | 1.40 | 0.97 |
| Tb11–H22 | 2.373 | 1 | 0.197 | 1.40 | 0.97 |
| Tb15–H32 | 2.373 | 1 | 0.197 | 1.40 | 0.97 |
| Tb16–H36 | 2.373 | 1 | 0.197 | 1.40 | 0.97 |
| Tb4–H6 | 2.374 | 1 | 0.197 | 1.40 | 0.97 |
| Tb7–H12 | 2.374 | 1 | 0.197 | 1.40 | 0.97 |
| Tb8–H11 | 2.374 | 2 | 0.197 | 1.40 | 0.97 |
| Tb11–H22 | 2.374 | 1 | 0.197 | 1.40 | 0.97 |
| Tb12–H26 | 2.374 | 2 | 0.197 | 1.40 | 0.97 |
| Tb15–H32 | 2.374 | 1 | 0.197 | 1.40 | 0.97 |
| Tb16–H36 | 2.374 | 2 | 0.197 | 1.40 | 0.97 |
| Tb3–H2 | 2.375 | 1 | 0.197 | 1.40 | 0.97 |
| Tb4–H6 | 2.375 | 1 | 0.196 | 1.40 | 0.97 |
| Tb7–H12 | 2.375 | 1 | 0.196 | 1.40 | 0.97 |
| Tb8–H11 | 2.375 | 1 | 0.197 | 1.40 | 0.97 |
| Tb11–H22 | 2.375 | 1 | 0.197 | 1.40 | 0.97 |
| Tb12–H26 | 2.375 | 1 | 0.196 | 1.40 | 0.97 |
| Tb15–H32 | 2.375 | 1 | 0.197 | 1.40 | 0.97 |

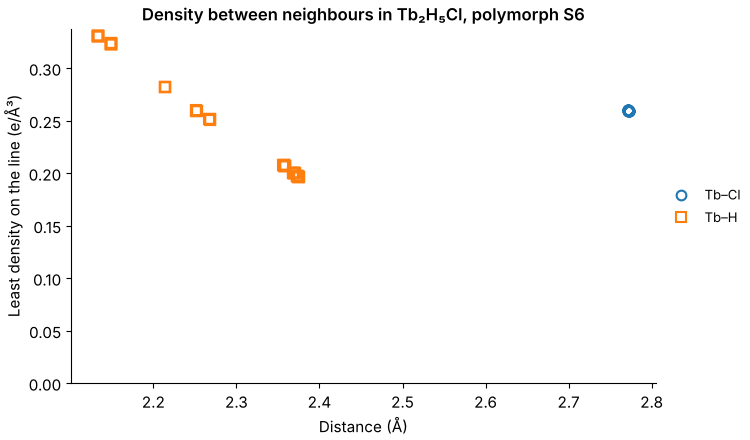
The least electron density on the straight line between each pair of neighbours, against their distance.

This is the density in e/Å³ along the densest contact of each pair of elements, against the share of the way from the first atom to the second.

| Share | Tb–Cl, 2.77 Å | Tb–H, 2.13 Å |
| --- | --- | --- |
| 0.15 | 23.3 | 68 |
| 0.20 | 7.18 | 20.7 |
| 0.25 | 3.44 | 8.21 |
| 0.30 | 1.71 | 4.45 |
| 0.35 | 0.835 | 2.61 |
| 0.40 | 0.436 | 1.52 |
| 0.45 | 0.285 | 0.893 |
| 0.50 | 0.263 | 0.553 |
| 0.55 | 0.325 | 0.39 |
| 0.60 | 0.464 | 0.334 |
| 0.65 | 0.703 | 0.343 |
| 0.70 | 1.07 | 0.402 |
| 0.75 | 1.55 | 0.514 |
| 0.80 | 2.03 | 0.7 |
| 0.85 | 3.52 | 0.979 |

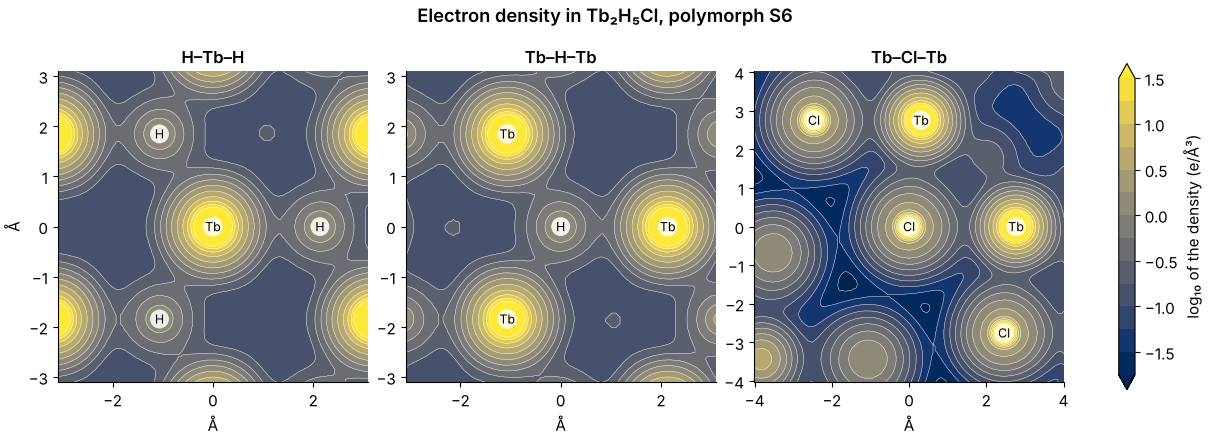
The density of all electrons in planes through H–Tb–H, Tb–H–Tb and Tb–Cl–Tb, with contours a quarter of a decade apart. Atoms within 0.35 Å of a plane are labelled.

The electron localisation function, ELF, is near 1 where electrons pair, 0.5 in a uniform gas, and near 0 between closed shells. It was found from the smooth valence orbitals on a grid of 24×24×392 points, so it is only qualitative near a nucleus, and means nothing inside the cores. These are its values along the same lines.

| Share | Tb–Cl | Tb–H |
| --- | --- | --- |
| 0.25 | 0.41 | 0.20 |
| 0.30 | 0.45 | 0.32 |
| 0.35 | 0.37 | 0.40 |
| 0.40 | 0.22 | 0.40 |
| 0.45 | 0.14 | 0.36 |
| 0.50 | 0.21 | 0.28 |
| 0.55 | 0.50 | 0.23 |
| 0.60 | 0.76 | 0.29 |
| 0.65 | 0.85 | 0.50 |
| 0.70 | 0.87 | 0.80 |
| 0.75 | 0.86 | 0.96 |

| Pair | Mean ELF where the density is least |
| --- | --- |
| Tb–Cl | 0.18 |
| Tb–H | 0.24 |

Its maxima above 0.6 that lie over 0.45 Å from every nucleus mark bonding pairs, lone pairs, or the closed outer shell of an anion or a cation. One this close to a heavy atom can lie inside its core. In a void with almost no density the function is unreliable. Those over 0.5 Å beyond the nearest atom's covalent radius aren't listed. This is the highest beside each site.

| Nearest site | ELF | Fractional position | Distance (Å) | Next nearest | Its distance (Å) |
| --- | --- | --- | --- | --- | --- |
| Cl8 | 0.90 | 0.500 0.792 0.885 | 0.81 | Cl7 | 3.01 |
| Cl2 | 0.90 | 0.333 0.917 0.135 | 0.82 | Cl1 | 3.01 |
| Cl4 | 0.90 | 0.167 0.958 0.385 | 0.83 | Cl3 | 3.01 |
| Cl7 | 0.90 | 0.167 0.458 0.865 | 0.83 | Cl8 | 2.99 |
| Cl6 | 0.90 | 0.000 0.042 0.635 | 0.84 | Cl5 | 3.00 |
| Cl5 | 0.90 | 0.333 0.375 0.615 | 0.84 | Cl6 | 3.03 |
| Cl1 | 0.90 | 0.708 0.167 0.112 | 0.72 | Cl2 | 3.09 |
| Cl3 | 0.90 | 0.542 0.292 0.365 | 0.86 | Cl4 | 2.96 |

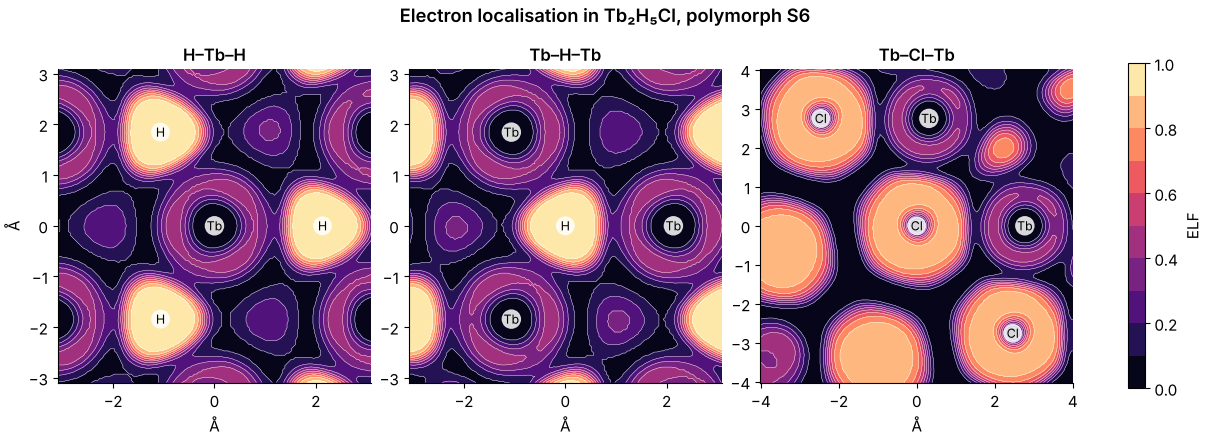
The electron localisation function of the valence electrons in planes through H–Tb–H, Tb–H–Tb and Tb–Cl–Tb. Atoms within 0.35 Å of a plane are labelled, and values inside their cores mean nothing. Any specks or ragged edges where the density is low are numerical noise.

VASP averages an electron's electrostatic energy in the smooth density over a small sphere round each nucleus. Between atoms of one element, a lower energy tends to bind the core electrons more tightly. It isn't a core level, which also feels exchange and correlation, and the true shape of the atom's own shells inside its sphere. So calculated core levels can split by more or less. These are VASP's values in eV, with the atoms in order of atomic number.

```
 average (electrostatic) potential at core
       1 -32.3315       2 -32.5155       3 -32.4760       4 -32.5155       5 -32.4262
       6 -32.4695       7 -32.6716       8 -32.3781       9 -32.6245      10 -32.3744
      11 -32.5122      12 -32.4724      13 -32.5140      14 -32.4775      15 -32.3819
      16 -32.3709      17 -32.6272      18 -32.4258      19 -32.6713      20 -32.3344
      21 -32.3259      22 -32.4401      23 -32.4688      24 -32.4438      25 -32.3498
      26 -32.4678      27 -32.5941      28 -32.3815      29 -32.6261      30 -32.3005
      31 -32.3005      32 -32.4646      33 -32.4429      34 -32.4658      35 -32.3773
      36 -32.4400      37 -32.6216      38 -32.3496      39 -32.5933      40 -32.3232
      41-151.4182      42-151.4409      43-151.4384      44-151.4172      45-151.4036
      46-151.3886      47-151.3916      48-151.4059      49 -40.4896      50 -40.5289
      51 -40.5174      52 -40.4705      53 -40.5281      54 -40.4909      55 -40.4728
      56 -40.5176      57 -40.4852      58 -40.4568      59 -40.4384      60 -40.4721
      61 -40.4541      62 -40.4802      63 -40.4675      64 -40.4372
```

| Site | Energy at the core (eV) | Below the element's mean (eV) | Madelung potential of the Bader charges (V) | Of the nominal charges (V) |
| --- | --- | --- | --- | --- |
| Tb1 | -40.490 | +0.01 | -16.87 | -27.05 |
| Tb2 | -40.529 | +0.05 | -16.79 | -27.05 |
| Tb3 | -40.517 | +0.04 | -16.31 | -28.55 |
| Tb4 | -40.471 | -0.01 | -16.42 | -28.57 |
| Tb5 | -40.528 | +0.05 | -16.81 | -27.07 |
| Tb6 | -40.491 | +0.01 | -16.90 | -27.09 |
| Tb7 | -40.473 | -0.01 | -16.45 | -28.60 |
| Tb8 | -40.518 | +0.04 | -16.32 | -28.56 |
| Tb9 | -40.485 | 0.00 | -16.94 | -27.09 |
| Tb10 | -40.457 | -0.02 | -16.99 | -27.08 |
| Tb11 | -40.438 | -0.04 | -16.52 | -28.58 |
| Tb12 | -40.472 | -0.01 | -16.46 | -28.59 |
| Tb13 | -40.454 | -0.03 | -16.99 | -27.12 |
| Tb14 | -40.480 | 0.00 | -16.93 | -27.12 |
| Tb15 | -40.468 | -0.01 | -16.44 | -28.60 |
| Tb16 | -40.437 | -0.04 | -16.53 | -28.61 |
| H1 | -32.331 | -0.13 | +8.69 | +13.59 |
| H2 | -32.516 | +0.06 | +8.65 | +12.84 |
| H3 | -32.476 | +0.02 | +8.90 | +14.72 |
| H4 | -32.516 | +0.06 | +8.99 | +14.74 |
| H5 | -32.426 | -0.03 | +8.49 | +12.16 |
| H6 | -32.469 | +0.01 | +8.53 | +12.82 |
| H7 | -32.672 | +0.21 | +9.46 | +13.77 |
| H8 | -32.378 | -0.08 | +8.38 | +12.13 |
| H9 | -32.624 | +0.17 | +9.34 | +13.75 |
| H10 | -32.374 | -0.08 | +8.80 | +13.62 |
| H11 | -32.512 | +0.05 | +8.62 | +12.82 |
| H12 | -32.472 | +0.01 | +8.50 | +12.79 |
| H13 | -32.514 | +0.06 | +8.97 | +14.71 |
| H14 | -32.477 | +0.02 | +8.87 | +14.69 |
| H15 | -32.382 | -0.08 | +8.35 | +12.12 |
| H16 | -32.371 | -0.09 | +8.77 | +13.58 |
| H17 | -32.627 | +0.17 | +9.31 | +13.73 |
| H18 | -32.426 | -0.03 | +8.49 | +12.16 |
| H19 | -32.671 | +0.21 | +9.44 | +13.76 |
| H20 | -32.334 | -0.12 | +8.66 | +13.56 |
| H21 | -32.326 | -0.13 | +8.63 | +13.56 |
| H22 | -32.440 | -0.02 | +8.42 | +12.81 |
| H23 | -32.469 | +0.01 | +8.83 | +14.68 |
| H24 | -32.444 | -0.01 | +8.78 | +14.70 |
| H25 | -32.350 | -0.11 | +8.27 | +12.13 |
| H26 | -32.468 | +0.01 | +8.47 | +12.79 |
| H27 | -32.594 | +0.14 | +9.23 | +13.74 |
| H28 | -32.382 | -0.08 | +8.35 | +12.13 |
| H29 | -32.626 | +0.17 | +9.30 | +13.73 |
| H30 | -32.300 | -0.16 | +8.58 | +13.58 |
| H31 | -32.300 | -0.16 | +8.57 | +13.54 |
| H32 | -32.465 | +0.01 | +8.50 | +12.77 |
| H33 | -32.443 | -0.02 | +8.77 | +14.66 |
| H34 | -32.466 | +0.01 | +8.84 | +14.66 |
| H35 | -32.377 | -0.08 | +8.38 | +12.12 |
| H36 | -32.440 | -0.02 | +8.41 | +12.77 |
| H37 | -32.622 | +0.16 | +9.32 | +13.72 |
| H38 | -32.350 | -0.11 | +8.27 | +12.12 |
| H39 | -32.593 | +0.13 | +9.22 | +13.72 |
| H40 | -32.323 | -0.14 | +8.65 | +13.54 |
| Cl1 | -151.418 | +0.01 | +2.59 | +5.17 |
| Cl2 | -151.441 | +0.03 | +2.63 | +5.17 |
| Cl3 | -151.438 | +0.03 | +2.59 | +5.13 |
| Cl4 | -151.417 | 0.00 | +2.56 | +5.13 |
| Cl5 | -151.404 | -0.01 | +2.47 | +5.13 |
| Cl6 | -151.389 | -0.02 | +2.45 | +5.13 |
| Cl7 | -151.392 | -0.02 | +2.46 | +5.09 |
| Cl8 | -151.406 | -0.01 | +2.48 | +5.09 |

The Madelung potentials are Ewald sums over point charges at the other nuclei. A higher one binds electrons more tightly, but it leaves out the atom's own charge and the shapes of its neighbours, so it need not follow small shifts. Their energy, E = ½ Σ qV, is -5.59 eV per atom with the Bader charges and -14.94 with the nominal ones.

## Thermal expansion and heat capacity of polymorph S6

The phonons here are calculated in the learned interatomic potential that was used for the structure search.

A harmonic crystal doesn't expand. A real one does because its frequencies change with strain, so that straining it can lower the phonons' free energy at the cost of some elastic energy. Two routes are taken. The first expands to first order about the static structure, which gives every direction. The second finds the least of the free energy over several volumes, which also gives the bulk modulus against temperature, but it keeps the static shape of the cell at each volume. Neither includes the change of frequency that the phonons' own amplitudes bring.

### Polymorph S6

The structure (P1, 64 atoms) was taken from DFT and relaxed again in the learned potential, since phonons need a structure at rest in the forces that are used. Its volume went from 12.081 to 11.950 Å³ per atom, a change of −1.1%, and the furthest that an atom moved within the cell was 0.043 Å. The conventional cell is then a = 3.679, b = 3.679 and c = 65.285 Å, with α = 88.4°, β = 90.0° and γ = 60.0°.

The force constants come from moving each of the 64 atoms of the primitive cell by ±0.02 Å along three axes, in a supercell of 3392 atoms whose shortest repeat is 24.1 Å. On a mesh of 18×18×2 wave vectors, which avoids Γ, the frequencies reach 43.37 THz and average 20.59 THz. As interpolated, the lowest is imaginary, at 6.78i THz, and the 0.28% of the modes that are imaginary or under 0.1 THz are left out of every sum.

The softest interpolated modes were calculated again in supercells that hold their wave vectors, which are given in the conventional cell's reciprocal axes.

| q | Atoms in the supercell | Lowest mode as interpolated (THz) | Calculated directly (THz) |
| --- | --- | --- | --- |
| (−1/3, 1/3, 1/3) | 192 | 6.95i | 6.91i |
| (1/3, −1/3, 0) | 192 | 6.95i | 6.91i |

The mesh's modes are spread as follows, per atom of the crystal. Each mode is divided among the elements by their shares of its kinetic energy.

| Frequency (THz) | All | H | Cl | Tb |
| --- | --- | --- | --- | --- |
| 0.00 to 1.45 | 0.0203 | 0.0003 | 0.0023 | 0.0177 |
| 1.45 to 2.89 | 0.1984 | 0.0027 | 0.0217 | 0.1739 |
| 2.89 to 4.34 | 0.3634 | 0.0036 | 0.0285 | 0.3313 |
| 4.34 to 5.78 | 0.3627 | 0.0051 | 0.1688 | 0.1888 |
| 5.78 to 7.23 | 0.1222 | 0.0053 | 0.0932 | 0.0236 |
| 7.23 to 8.68 | 0.0786 | 0.0099 | 0.0579 | 0.0107 |
| 8.68 to 10.12 | 0.0182 | 0.0177 | 0.0004 | 0.0001 |
| 10.12 to 11.57 | 0.0217 | 0.0213 | 0.0002 | 0.0001 |
| 11.57 to 13.01 | 0.0249 | 0.0247 | 0.0001 | 0.0002 |
| 13.01 to 14.46 | 0.0189 | 0.0187 | 0.0000 | 0.0001 |
| 14.46 to 15.90 | 0.0135 | 0.0133 | 0.0001 | 0.0001 |
| 15.90 to 17.35 | 0.0326 | 0.0322 | 0.0004 | 0.0001 |
| 17.35 to 18.80 | 0.0525 | 0.0518 | 0.0006 | 0.0001 |
| 18.80 to 20.24 | 0.0320 | 0.0317 | 0.0001 | 0.0002 |
| 20.24 to 21.69 | 0.0700 | 0.0697 | 0.0000 | 0.0003 |
| 21.69 to 23.13 | 0.0829 | 0.0827 | 0.0000 | 0.0002 |
| 23.13 to 24.58 | 0.0548 | 0.0547 | 0.0000 | 0.0001 |
| 24.58 to 26.03 | 0.1595 | 0.1593 | 0.0000 | 0.0002 |
| 26.03 to 27.47 | 0.1519 | 0.1517 | 0.0000 | 0.0002 |
| 27.47 to 28.92 | 0.1278 | 0.1276 | 0.0000 | 0.0002 |
| 28.92 to 30.36 | 0.1082 | 0.1081 | 0.0000 | 0.0001 |
| 30.36 to 31.81 | 0.0067 | 0.0067 | 0.0000 | 0.0000 |
| 31.81 to 33.25 | 0.0829 | 0.0827 | 0.0000 | 0.0002 |
| 33.25 to 34.70 | 0.0699 | 0.0698 | 0.0000 | 0.0001 |
| 34.70 to 36.15 | 0.0916 | 0.0915 | 0.0001 | 0.0001 |
| 36.15 to 37.59 | 0.0498 | 0.0498 | 0.0000 | 0.0000 |
| 37.59 to 39.04 | 0.0755 | 0.0755 | 0.0000 | 0.0000 |
| 39.04 to 40.48 | 0.1265 | 0.1262 | 0.0000 | 0.0003 |
| 40.48 to 41.93 | 0.2540 | 0.2534 | 0.0000 | 0.0005 |
| 41.93 to 43.38 | 0.1195 | 0.1193 | 0.0000 | 0.0002 |

#### Heat capacity and entropy

With x = hν/kT, a mode adds k·x²eˣ/(eˣ − 1)² to the heat capacity, k[x/(eˣ − 1) − ln(1 − e⁻ˣ)] to the entropy, and hν/2 + kT ln(1 − e⁻ˣ) to the free energy. These are averaged over the mesh, and given per atom. The mean square frequency is 638.89 THz², which corresponds to a Debye temperature of (h/k)·√(5⟨ν²⟩/3) = 1566 K.

| T (K) | Free energy (meV) | Energy (meV) | Entropy (k) | Cv (k) | Cv (J/(g K)) |
| --- | --- | --- | --- | --- | --- |
| 0 | 127.81 | 127.81 | 0.0000 | 0.0000 | 0.0000 |
| 30 | 127.78 | 127.90 | 0.0494 | 0.1385 | 0.0257 |
| 40 | 127.71 | 128.08 | 0.1056 | 0.2599 | 0.0483 |
| 50 | 127.59 | 128.35 | 0.1770 | 0.3840 | 0.0713 |
| 75 | 126.99 | 129.47 | 0.3842 | 0.6401 | 0.1188 |
| 100 | 125.93 | 131.05 | 0.5936 | 0.8123 | 0.1508 |
| 125 | 124.44 | 132.94 | 0.7884 | 0.9321 | 0.1730 |
| 150 | 122.55 | 135.05 | 0.9669 | 1.0259 | 0.1904 |
| 200 | 117.68 | 139.82 | 1.2848 | 1.1897 | 0.2208 |
| 250 | 111.53 | 145.30 | 1.5677 | 1.3527 | 0.2511 |
| 300 | 104.20 | 151.48 | 1.8289 | 1.5178 | 0.2817 |
| 350 | 95.79 | 158.37 | 2.0750 | 1.6780 | 0.3115 |
| 400 | 86.34 | 165.93 | 2.3089 | 1.8269 | 0.3391 |
| 450 | 75.91 | 174.09 | 2.5320 | 1.9611 | 0.3640 |
| 500 | 64.54 | 182.80 | 2.7449 | 2.0796 | 0.3860 |
| 600 | 39.14 | 201.60 | 3.1420 | 2.2727 | 0.4219 |
| 700 | 10.49 | 221.83 | 3.5037 | 2.4173 | 0.4487 |
| 800 | −21.15 | 243.16 | 3.8339 | 2.5258 | 0.4688 |
| 900 | −55.51 | 265.29 | 4.1364 | 2.6081 | 0.4841 |
| 1000 | −92.37 | 288.05 | 4.4146 | 2.6713 | 0.4959 |

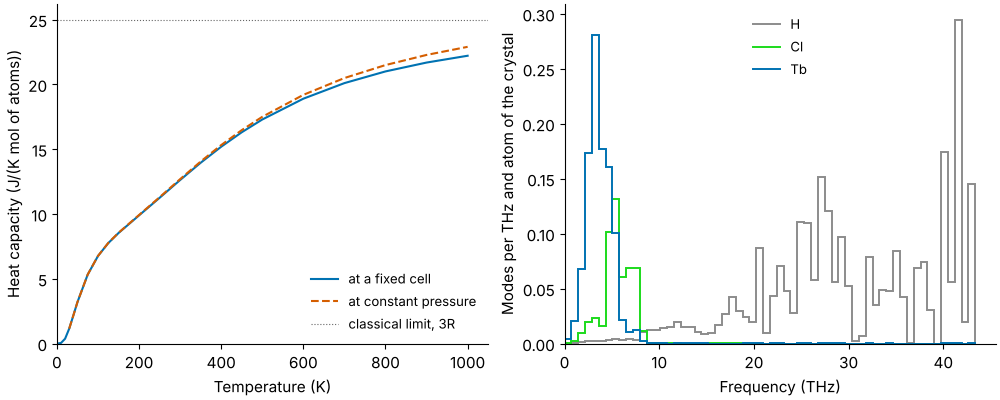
The lattice's heat capacity in S6 (left), and the density of the phonons from which it comes, divided among the elements by their shares of each mode's kinetic energy (right).

#### Stiffness

The cell was strained by ±0.6% in each of the six Voigt directions, with shears as engineering strains, and its atoms were relaxed each time. x, y and z are the Cartesian axes in which the conventional cell's unit vectors are a = (−0.500, −0.866, 0.000), b = (−1.000, 0.000, 0.000), c = (−0.028, 0.016, −0.999). Stresses are in GPa, and positive in tension.

| Strain | xx | yy | zz | yz | xz | xy | Energy (meV/atom) | Largest shift (Å) |
| --- | --- | --- | --- | --- | --- | --- | --- | --- |
| +xx | 1.025 | 0.269 | 0.055 | 0.002 | 0.000 | 0.000 | 0.233 | 0.006 |
| −xx | −1.065 | −0.281 | −0.060 | −0.002 | 0.000 | 0.000 | 0.239 | 0.007 |
| +yy | 0.271 | 1.023 | 0.055 | −0.002 | 0.000 | 0.000 | 0.233 | 0.007 |
| −yy | −0.279 | −1.067 | −0.060 | 0.002 | 0.000 | 0.000 | 0.239 | 0.006 |
| +zz | 0.051 | 0.052 | 0.336 | 0.000 | 0.000 | 0.000 | 0.080 | 0.030 |
| −zz | −0.063 | −0.062 | −0.395 | 0.000 | 0.000 | 0.000 | 0.089 | 0.028 |
| +yz | 0.000 | −0.002 | −0.007 | 0.081 | 0.000 | 0.000 | 0.021 | 0.030 |
| −yz | −0.004 | 0.002 | −0.007 | −0.086 | 0.000 | 0.000 | 0.022 | 0.029 |
| +xz | −0.001 | −0.001 | −0.008 | 0.002 | 0.084 | 0.002 | 0.021 | 0.030 |
| −xz | −0.001 | −0.001 | −0.008 | 0.002 | −0.084 | −0.002 | 0.021 | 0.030 |
| +xy | −0.005 | −0.002 | −0.001 | 0.000 | 0.002 | 0.385 | 0.088 | 0.005 |
| −xy | −0.005 | −0.002 | −0.001 | 0.000 | −0.002 | −0.385 | 0.089 | 0.005 |

Each column of the stiffness is the difference between two such stresses over 0.012. So C₁₁ = (1.025 − (−1.065))/0.012 = 174.2 GPa. Making the matrix symmetric and giving it the relaxed structure's symmetry changes no entry by more than 0.1 GPa.

| C (GPa) | xx | yy | zz | yz | xz | xy |
| --- | --- | --- | --- | --- | --- | --- |
| xx | 174.2 | 45.9 | 9.6 | 0.3 | 0.0 | 0.0 |
| yy | 45.9 | 174.1 | 9.6 | −0.4 | 0.0 | 0.0 |
| zz | 9.6 | 9.6 | 60.9 | 0.0 | 0.0 | 0.0 |
| yz | 0.3 | −0.4 | 0.0 | 13.9 | 0.0 | 0.0 |
| xz | 0.0 | 0.0 | 0.0 | 0.0 | 14.0 | 0.3 |
| xy | 0.0 | 0.0 | 0.0 | 0.0 | 0.3 | 64.1 |

Its least eigenvalue is 13.9 GPa, so it resists every strain. Its inverse is the compliance S, and one over the sum of S's upper left nine entries is the static bulk modulus under even pressure, 43.6 GPa.

#### Grüneisen parameters

The force constants were calculated again in each of the twelve strained cells. A mode with eigenvector e and angular frequency ω then has γᵢ = −⟨e|∂D/∂εᵢ|e⟩/(2ω²) = −∂ln ω/∂εᵢ, where D is the dynamical matrix, and its volume parameter is the mean of γ along x, y and z. The optical modes at Γ are these. Modes within 0.005 THz share their mean. No separate long-range electric term is added to the phonons, so the splitting of longitudinal from transverse optical modes is missing at Γ and rough near it.

| Mode | THz | Mostly | γ xx | γ yy | γ zz | γ volume |
| --- | --- | --- | --- | --- | --- | --- |
| 4 | 0.21 | Tb 89% | 2.30 | 2.33 | 12.67 | 5.77 |
| 5 | 0.21 | Tb 89% | 2.30 | 2.33 | 12.67 | 5.77 |
| 6 | 0.22 | Tb 89% | 2.30 | 2.33 | 12.67 | 5.77 |
| 7 | 0.22 | Tb 89% | 2.30 | 2.33 | 12.67 | 5.77 |
| 8 | 0.32 | Tb 90% | 2.33 | 2.32 | 14.81 | 6.49 |
| 9 | 0.33 | Tb 90% | 2.33 | 2.32 | 14.81 | 6.49 |
| 10 | 0.45 | Tb 89% | 1.66 | 2.45 | 13.34 | 5.82 |
| 11 | 0.46 | Tb 89% | 2.15 | 2.78 | 14.46 | 6.46 |
| 12 | 0.68 | Tb 91% | 2.41 | 2.89 | 14.86 | 6.72 |
| 13 | 0.85 | Tb 82% | 0.95 | 1.03 | 0.14 | 0.71 |
| 14 | 0.85 | Tb 82% | 0.95 | 1.03 | 0.14 | 0.71 |
| 15 | 0.90 | Tb 83% | 1.24 | 1.09 | 1.90 | 1.41 |
| 16 | 0.90 | Tb 83% | 1.24 | 1.09 | 1.90 | 1.41 |
| 17 | 0.90 | Tb 83% | 1.24 | 1.09 | 1.90 | 1.41 |
| 18 | 0.90 | Tb 83% | 1.24 | 1.09 | 1.90 | 1.41 |
| 19 | 0.95 | Tb 84% | 1.43 | 1.44 | 3.38 | 2.08 |
| 20 | 0.95 | Tb 84% | 1.43 | 1.44 | 3.38 | 2.08 |
| 21 | 1.60 | Tb 89% | 1.10 | 1.08 | −0.01 | 0.72 |
| 22 | 1.60 | Tb 89% | 1.10 | 1.08 | −0.01 | 0.72 |
| 23 | 1.62 | Tb 89% | 1.11 | 1.13 | 0.41 | 0.89 |
| 24 | 1.62 | Tb 89% | 1.11 | 1.13 | 0.41 | 0.89 |
| 25 | 1.62 | Tb 89% | 1.11 | 1.13 | 0.41 | 0.89 |
| 26 | 1.62 | Tb 89% | 1.11 | 1.13 | 0.41 | 0.89 |
| 27 | 1.64 | Tb 89% | 1.16 | 1.16 | 0.72 | 1.01 |
| 28 | 1.64 | Tb 89% | 1.16 | 1.16 | 0.72 | 1.01 |
| 29 | 1.76 | Tb 82% | −0.07 | −0.36 | 1.12 | 0.23 |
| 30 | 1.88 | Tb 83% | 0.36 | 0.13 | 2.93 | 1.14 |
| 31 | 1.88 | Tb 83% | 0.36 | 0.13 | 2.93 | 1.14 |
| 32 | 1.98 | Tb 84% | 0.63 | 0.45 | 4.16 | 1.75 |
| 33 | 2.14 | Tb 96% | 1.37 | 1.37 | 0.08 | 0.94 |
| 34 | 2.14 | Tb 96% | 1.37 | 1.37 | 0.08 | 0.94 |
| 35 | 2.14 | Tb 96% | 1.37 | 1.37 | 0.08 | 0.94 |
| 36 | 2.14 | Tb 96% | 1.37 | 1.37 | 0.08 | 0.94 |
| 37 | 2.14 | Tb 96% | 1.37 | 1.37 | 0.08 | 0.94 |
| 38 | 2.14 | Tb 96% | 1.37 | 1.37 | 0.08 | 0.94 |
| 39 | 2.15 | Tb 96% | 1.37 | 1.37 | 0.08 | 0.94 |
| 40 | 2.15 | Tb 96% | 1.37 | 1.37 | 0.08 | 0.94 |
| 41 | 3.25 | Tb 88% | −0.17 | −0.16 | 1.22 | 0.30 |
| 42 | 3.30 | Tb 88% | −0.06 | −0.11 | 1.63 | 0.49 |
| 43 | 3.30 | Tb 88% | −0.06 | −0.11 | 1.63 | 0.49 |
| 44 | 3.34 | Tb 89% | 0.05 | −0.02 | 1.96 | 0.66 |
| 45 | 4.25 | Tb 95% | −0.01 | 0.02 | 1.17 | 0.39 |
| 46 | 4.26 | Tb 95% | 0.01 | 0.04 | 1.31 | 0.46 |
| 47 | 4.26 | Tb 95% | 0.01 | 0.04 | 1.31 | 0.46 |
| 48 | 4.27 | Tb 95% | 0.05 | 0.02 | 1.40 | 0.49 |
| 49 | 4.90 | Cl 80% | 0.90 | 0.90 | 0.78 | 0.86 |
| 50 | 4.90 | Cl 80% | 0.90 | 0.90 | 0.78 | 0.86 |
| 51 | 4.90 | Cl 80% | 0.90 | 0.90 | 0.78 | 0.86 |
| 52 | 4.90 | Cl 80% | 0.90 | 0.90 | 0.78 | 0.86 |
| 53 | 4.90 | Cl 80% | 0.90 | 0.90 | 0.78 | 0.86 |
| 54 | 4.90 | Cl 80% | 0.90 | 0.90 | 0.78 | 0.86 |
| 55 | 4.90 | Cl 80% | 0.90 | 0.90 | 0.78 | 0.86 |
| 56 | 4.90 | Cl 80% | 0.90 | 0.90 | 0.78 | 0.86 |
| 57 | 4.97 | Cl 81% | 0.95 | 0.96 | 1.46 | 1.12 |
| 58 | 4.98 | Cl 81% | 0.95 | 0.96 | 1.46 | 1.12 |
| 59 | 4.98 | Cl 81% | 0.95 | 0.96 | 1.46 | 1.12 |
| 60 | 4.98 | Cl 81% | 0.95 | 0.96 | 1.46 | 1.12 |
| 61 | 4.98 | Cl 81% | 0.95 | 0.96 | 1.46 | 1.12 |
| 62 | 4.98 | Cl 81% | 0.95 | 0.96 | 1.46 | 1.12 |
| 63 | 5.02 | Cl 82% | 0.95 | 0.97 | 1.68 | 1.20 |
| 64 | 5.02 | Cl 82% | 0.95 | 0.97 | 1.68 | 1.20 |
| 65 | 7.70 | Cl 78% | 0.83 | 0.78 | 0.04 | 0.55 |
| 66 | 7.82 | Cl 79% | 0.77 | 0.81 | 0.02 | 0.53 |
| 67 | 7.82 | Cl 79% | 0.77 | 0.81 | 0.11 | 0.57 |
| 68 | 7.83 | Cl 79% | 0.75 | 0.81 | 0.12 | 0.56 |
| 69 | 8.35 | Cl 82% | 0.92 | 0.89 | 1.37 | 1.06 |
| 70 | 8.35 | Cl 82% | 0.92 | 0.89 | 1.37 | 1.06 |
| 71 | 8.35 | Cl 82% | 0.92 | 0.89 | 1.37 | 1.06 |
| 72 | 8.37 | Cl 82% | 0.95 | 0.93 | 1.36 | 1.08 |
| 73 | 14.11 | H 99% | −2.35 | −2.26 | −0.27 | −1.63 |
| 74 | 14.12 | H 99% | −2.21 | −2.16 | −0.41 | −1.59 |
| 75 | 14.14 | H 99% | −2.21 | −2.26 | −0.42 | −1.63 |
| 76 | 14.17 | H 99% | −2.25 | −2.22 | −0.42 | −1.63 |
| 77 | 16.16 | H 99% | −2.06 | −1.90 | 0.07 | −1.30 |
| 78 | 16.19 | H 99% | −1.90 | −1.89 | 0.16 | −1.21 |
| 79 | 16.20 | H 99% | −1.92 | −1.85 | 0.01 | −1.25 |
| 80 | 16.22 | H 99% | −2.01 | −1.91 | 0.14 | −1.26 |
| 81 | 20.64 | H 99% | −0.71 | −0.63 | 0.04 | −0.43 |
| 82 | 20.67 | H 99% | −0.66 | −0.73 | 0.07 | −0.44 |
| 83 | 20.68 | H 99% | −0.74 | −0.75 | 0.01 | −0.49 |
| 84 | 20.76 | H 99% | −0.63 | −0.76 | 0.04 | −0.45 |
| 85 | 20.82 | H 99% | −0.68 | −0.73 | 0.08 | −0.44 |
| 86 | 20.87 | H 99% | −0.28 | 0.26 | 0.12 | 0.03 |
| 87 | 20.88 | H 99% | 0.24 | 0.97 | 0.03 | 0.41 |
| 88 | 20.89 | H 99% | 0.94 | 2.96 | 0.08 | 1.33 |
| 89 | 20.89 | H 99% | 0.94 | 2.96 | 0.08 | 1.33 |
| 90 | 20.90 | H 99% | 1.83 | 1.81 | 0.07 | 1.24 |
| 91 | 20.91 | H 99% | 1.83 | 1.81 | 0.07 | 1.24 |
| 92 | 20.91 | H 99% | 3.00 | 1.98 | 0.08 | 1.69 |
| 93 | 20.92 | H 99% | 2.39 | 1.69 | 0.07 | 1.38 |
| 94 | 20.92 | H 99% | 2.39 | 1.69 | 0.07 | 1.38 |
| 95 | 20.93 | H 99% | 2.65 | 2.25 | 0.05 | 1.65 |
| 96 | 20.95 | H 99% | 4.04 | 1.43 | 0.06 | 1.84 |
| 97 | 21.91 | H 99% | 2.19 | 2.76 | 0.12 | 1.69 |
| 98 | 21.91 | H 99% | 2.19 | 2.76 | 0.12 | 1.69 |
| 99 | 21.92 | H 99% | 2.19 | 2.76 | 0.12 | 1.69 |
| 100 | 21.93 | H 99% | 1.07 | 3.82 | 0.13 | 1.67 |
| 101 | 21.93 | H 99% | 1.07 | 3.82 | 0.13 | 1.67 |
| 102 | 21.94 | H 99% | 3.44 | 1.46 | 0.12 | 1.67 |
| 103 | 21.94 | H 99% | 3.71 | 1.24 | 0.11 | 1.68 |
| 104 | 21.94 | H 99% | 3.71 | 1.24 | 0.11 | 1.68 |
| 105 | 22.59 | H 100% | 3.70 | 0.56 | 0.12 | 1.46 |
| 106 | 22.60 | H 100% | 1.95 | 2.35 | 0.11 | 1.47 |
| 107 | 22.60 | H 100% | 1.25 | 3.04 | 0.14 | 1.48 |
| 108 | 22.60 | H 100% | 1.25 | 3.04 | 0.14 | 1.48 |
| 109 | 22.61 | H 100% | 1.25 | 3.04 | 0.14 | 1.48 |
| 110 | 22.62 | H 100% | 2.41 | 1.83 | 0.17 | 1.47 |
| 111 | 22.62 | H 100% | 2.41 | 1.83 | 0.17 | 1.47 |
| 112 | 22.63 | H 100% | 2.79 | 1.42 | 0.20 | 1.47 |
| 113 | 25.88 | H 100% | 1.86 | 1.37 | 0.03 | 1.09 |
| 114 | 25.88 | H 100% | 1.86 | 1.37 | 0.03 | 1.09 |
| 115 | 25.89 | H 100% | 1.86 | 1.37 | 0.03 | 1.09 |
| 116 | 25.89 | H 100% | 1.86 | 1.37 | 0.03 | 1.09 |
| 117 | 25.89 | H 100% | 1.86 | 1.37 | 0.03 | 1.09 |
| 118 | 25.90 | H 100% | 1.33 | 1.89 | 0.00 | 1.08 |
| 119 | 25.91 | H 100% | 1.10 | 2.07 | 0.03 | 1.07 |
| 120 | 25.91 | H 100% | 1.10 | 2.07 | 0.03 | 1.07 |
| 121 | 26.47 | H 100% | 2.28 | 0.71 | 0.05 | 1.01 |
| 122 | 26.47 | H 100% | 1.46 | 1.52 | 0.02 | 1.00 |
| 123 | 26.48 | H 100% | 1.46 | 1.52 | 0.02 | 1.00 |
| 124 | 26.49 | H 100% | 1.49 | 1.50 | 0.02 | 1.01 |
| 125 | 26.49 | H 100% | 1.49 | 1.50 | 0.02 | 1.01 |
| 126 | 26.49 | H 100% | 1.79 | 1.14 | 0.07 | 1.00 |
| 127 | 26.50 | H 100% | 0.96 | 1.92 | 0.09 | 0.99 |
| 128 | 26.51 | H 100% | 0.87 | 2.02 | 0.05 | 0.98 |
| 129 | 27.09 | H 100% | 1.53 | 1.21 | 0.04 | 0.93 |
| 130 | 27.09 | H 100% | 1.53 | 1.21 | 0.04 | 0.93 |
| 131 | 27.10 | H 100% | 2.22 | 0.45 | 0.10 | 0.92 |
| 132 | 27.10 | H 100% | 1.30 | 1.43 | 0.07 | 0.94 |
| 133 | 27.10 | H 100% | 1.30 | 1.43 | 0.07 | 0.94 |
| 134 | 27.11 | H 100% | 1.01 | 1.71 | 0.05 | 0.92 |
| 135 | 27.11 | H 100% | 1.01 | 1.71 | 0.05 | 0.92 |
| 136 | 27.12 | H 100% | 1.01 | 1.71 | 0.05 | 0.92 |
| 137 | 31.71 | H 99% | 0.08 | 0.07 | 0.92 | 0.36 |
| 138 | 32.20 | H 99% | −0.04 | 0.09 | 1.02 | 0.36 |
| 139 | 32.21 | H 99% | −0.01 | 0.18 | 0.98 | 0.38 |
| 140 | 32.33 | H 99% | 0.04 | 0.07 | 1.07 | 0.39 |
| 141 | 34.03 | H 100% | 0.39 | 0.38 | 0.78 | 0.52 |
| 142 | 34.04 | H 100% | 0.39 | 0.38 | 0.78 | 0.52 |
| 143 | 34.05 | H 100% | 0.38 | 0.40 | 0.78 | 0.52 |
| 144 | 34.06 | H 100% | 0.41 | 0.36 | 0.73 | 0.50 |
| 145 | 35.93 | H 99% | −0.06 | −0.09 | 0.75 | 0.20 |
| 146 | 36.03 | H 100% | 0.02 | 0.03 | 0.81 | 0.29 |
| 147 | 36.03 | H 100% | 0.00 | 0.01 | 0.74 | 0.25 |
| 148 | 36.05 | H 100% | 0.09 | 0.11 | 0.82 | 0.34 |
| 149 | 36.16 | H 100% | 0.10 | 0.10 | 0.76 | 0.32 |
| 150 | 36.19 | H 100% | 0.04 | 0.01 | 0.80 | 0.28 |
| 151 | 36.21 | H 100% | −0.02 | 0.01 | 0.82 | 0.27 |
| 152 | 36.26 | H 99% | −0.09 | −0.06 | 0.82 | 0.23 |
| 153 | 38.47 | H 100% | 0.08 | 0.03 | 0.70 | 0.27 |
| 154 | 38.51 | H 100% | 0.06 | 0.05 | 0.74 | 0.28 |
| 155 | 38.52 | H 100% | 0.06 | 0.05 | 0.75 | 0.29 |
| 156 | 38.55 | H 100% | 0.06 | 0.04 | 0.73 | 0.28 |
| 157 | 38.81 | H 100% | 0.17 | 0.13 | 0.68 | 0.33 |
| 158 | 38.82 | H 100% | 0.14 | 0.14 | 0.69 | 0.32 |
| 159 | 38.83 | H 100% | 0.13 | 0.15 | 0.70 | 0.33 |
| 160 | 38.83 | H 100% | 0.13 | 0.15 | 0.70 | 0.33 |
| 161 | 40.28 | H 100% | 1.80 | 1.31 | 0.01 | 1.04 |
| 162 | 40.29 | H 100% | 1.49 | 1.61 | 0.00 | 1.04 |
| 163 | 40.29 | H 100% | 1.49 | 1.61 | 0.00 | 1.04 |
| 164 | 40.29 | H 100% | 1.49 | 1.61 | 0.00 | 1.04 |
| 165 | 40.30 | H 100% | 1.49 | 1.61 | 0.00 | 1.04 |
| 166 | 40.30 | H 100% | 1.49 | 1.61 | 0.00 | 1.04 |
| 167 | 40.30 | H 100% | 1.49 | 1.61 | 0.00 | 1.04 |
| 168 | 40.30 | H 100% | 1.49 | 1.61 | 0.00 | 1.04 |
| 169 | 40.31 | H 100% | 1.49 | 1.61 | 0.00 | 1.04 |
| 170 | 40.31 | H 100% | 1.49 | 1.61 | 0.00 | 1.04 |
| 171 | 40.31 | H 100% | 1.49 | 1.61 | 0.00 | 1.04 |
| 172 | 40.31 | H 100% | 1.49 | 1.61 | 0.00 | 1.04 |
| 173 | 40.31 | H 100% | 1.49 | 1.61 | 0.00 | 1.04 |
| 174 | 40.32 | H 100% | 1.49 | 1.61 | 0.00 | 1.04 |
| 175 | 40.32 | H 100% | 1.79 | 1.31 | 0.00 | 1.03 |
| 176 | 40.32 | H 100% | 1.79 | 1.31 | 0.00 | 1.03 |
| 177 | 41.29 | H 100% | 1.66 | 1.66 | 0.01 | 1.11 |
| 178 | 41.29 | H 100% | 1.66 | 1.66 | 0.01 | 1.11 |
| 179 | 41.29 | H 100% | 1.66 | 1.66 | 0.01 | 1.11 |
| 180 | 41.30 | H 100% | 1.66 | 1.66 | 0.01 | 1.11 |
| 181 | 41.30 | H 100% | 1.66 | 1.66 | 0.01 | 1.11 |
| 182 | 41.30 | H 100% | 1.66 | 1.66 | 0.01 | 1.11 |
| 183 | 41.31 | H 100% | 1.66 | 1.66 | 0.01 | 1.11 |
| 184 | 41.31 | H 100% | 1.66 | 1.66 | 0.01 | 1.11 |
| 185 | 41.34 | H 100% | 1.63 | 1.70 | 0.00 | 1.11 |
| 186 | 41.35 | H 100% | 1.63 | 1.70 | 0.00 | 1.11 |
| 187 | 41.35 | H 100% | 1.63 | 1.70 | 0.00 | 1.11 |
| 188 | 41.35 | H 100% | 1.63 | 1.70 | 0.00 | 1.11 |
| 189 | 41.35 | H 100% | 1.63 | 1.70 | 0.00 | 1.11 |
| 190 | 41.36 | H 100% | 1.72 | 1.59 | 0.00 | 1.10 |
| 191 | 41.36 | H 100% | 1.72 | 1.59 | 0.00 | 1.10 |
| 192 | 41.37 | H 100% | 1.72 | 1.59 | 0.00 | 1.10 |

Over the whole mesh, with the branches numbered by frequency at each wave vector:

| Branch | Range (THz) | Mean γ | Its standard deviation | Heat capacity at 300 K (k) | Mostly |
| --- | --- | --- | --- | --- | --- |
| 1 | 6.78i to 2.89 | −0.42 | 4.61 | 0.856 | Tb 74% |
| 2 | 6.76i to 2.90 | −0.30 | 4.37 | 0.856 | Tb 74% |
| 3 | 6.74i to 2.91 | −0.12 | 3.77 | 0.855 | Tb 74% |
| 4 | 6.72i to 2.92 | 0.03 | 3.78 | 0.855 | Tb 75% |
| 5 | 0.38 to 3.05 | 0.44 | 0.45 | 0.987 | Tb 85% |
| 6 | 0.42 to 3.05 | 0.50 | 0.45 | 0.987 | Tb 85% |
| 7 | 0.47 to 3.06 | 0.57 | 0.36 | 0.986 | Tb 86% |
| 8 | 0.49 to 3.06 | 0.69 | 0.53 | 0.986 | Tb 86% |
| 9 | 0.50 to 3.27 | 0.93 | 0.56 | 0.984 | Tb 91% |
| 10 | 0.55 to 3.27 | 0.97 | 0.56 | 0.984 | Tb 91% |
| 11 | 0.57 to 3.28 | 1.03 | 0.61 | 0.984 | Tb 92% |
| 12 | 0.63 to 3.28 | 1.08 | 0.67 | 0.984 | Tb 92% |
| 13 | 0.89 to 3.48 | 0.94 | 0.44 | 0.982 | Tb 90% |
| 14 | 0.92 to 3.48 | 0.98 | 0.43 | 0.982 | Tb 90% |
| 15 | 0.96 to 3.49 | 1.03 | 0.44 | 0.982 | Tb 90% |
| 16 | 0.98 to 3.50 | 1.07 | 0.45 | 0.982 | Tb 91% |
| 17 | 0.99 to 3.65 | 1.05 | 0.24 | 0.981 | Tb 91% |
| 18 | 1.01 to 3.65 | 1.07 | 0.25 | 0.981 | Tb 91% |
| 19 | 1.03 to 3.65 | 1.09 | 0.26 | 0.981 | Tb 91% |
| 20 | 1.05 to 3.65 | 1.12 | 0.26 | 0.981 | Tb 91% |
| 21 | 1.62 to 4.03 | 1.43 | 0.25 | 0.979 | Tb 92% |
| 22 | 1.63 to 4.04 | 1.43 | 0.25 | 0.978 | Tb 93% |
| 23 | 1.64 to 4.06 | 1.45 | 0.25 | 0.978 | Tb 93% |
| 24 | 1.65 to 4.07 | 1.47 | 0.24 | 0.978 | Tb 93% |
| 25 | 1.65 to 4.17 | 0.88 | 0.44 | 0.976 | Tb 90% |
| 26 | 1.65 to 4.18 | 0.90 | 0.44 | 0.976 | Tb 90% |
| 27 | 1.66 to 4.18 | 0.93 | 0.44 | 0.976 | Tb 90% |
| 28 | 1.66 to 4.19 | 0.95 | 0.43 | 0.976 | Tb 90% |
| 29 | 1.82 to 4.48 | 0.80 | 0.38 | 0.971 | Tb 93% |
| 30 | 1.87 to 4.48 | 0.82 | 0.38 | 0.971 | Tb 93% |
| 31 | 1.94 to 4.49 | 0.84 | 0.39 | 0.971 | Tb 93% |
| 32 | 2.00 to 4.49 | 0.86 | 0.40 | 0.971 | Tb 93% |
| 33 | 2.15 to 4.98 | 0.83 | 0.88 | 0.963 | Tb 72% |
| 34 | 2.15 to 4.98 | 0.86 | 0.87 | 0.963 | Tb 72% |
| 35 | 2.15 to 4.98 | 0.88 | 0.90 | 0.963 | Tb 72% |
| 36 | 2.16 to 4.99 | 0.91 | 0.89 | 0.963 | Tb 72% |
| 37 | 2.18 to 5.09 | 1.13 | 0.13 | 0.960 | Tb 69% |
| 38 | 2.18 to 5.09 | 1.16 | 0.13 | 0.960 | Tb 70% |
| 39 | 2.18 to 5.10 | 1.19 | 0.13 | 0.960 | Tb 70% |
| 40 | 2.19 to 5.13 | 1.23 | 0.14 | 0.959 | Tb 74% |
| 41 | 3.26 to 5.17 | 1.18 | 0.28 | 0.957 | Tb 82% |
| 42 | 3.28 to 5.18 | 1.19 | 0.26 | 0.957 | Tb 82% |
| 43 | 3.31 to 5.18 | 1.21 | 0.24 | 0.957 | Tb 82% |
| 44 | 3.33 to 5.19 | 1.23 | 0.23 | 0.957 | Tb 82% |
| 45 | 4.15 to 5.27 | 0.99 | 0.34 | 0.954 | Tb 84% |
| 46 | 4.15 to 5.27 | 1.00 | 0.33 | 0.954 | Tb 86% |
| 47 | 4.16 to 5.28 | 1.02 | 0.34 | 0.954 | Tb 86% |
| 48 | 4.16 to 5.28 | 1.03 | 0.34 | 0.954 | Tb 87% |
| 49 | 4.79 to 5.37 | 1.04 | 0.13 | 0.948 | Cl 53% |
| 50 | 4.79 to 5.37 | 1.04 | 0.13 | 0.948 | Cl 53% |
| 51 | 4.80 to 5.38 | 1.05 | 0.13 | 0.948 | Cl 53% |
| 52 | 4.80 to 5.39 | 1.09 | 0.12 | 0.947 | Cl 53% |
| 53 | 4.93 to 5.42 | 1.23 | 0.07 | 0.946 | Cl 58% |
| 54 | 4.93 to 5.43 | 1.24 | 0.07 | 0.946 | Cl 59% |
| 55 | 4.93 to 5.43 | 1.25 | 0.08 | 0.946 | Cl 60% |
| 56 | 4.93 to 5.44 | 1.29 | 0.08 | 0.945 | Cl 62% |
| 57 | 4.98 to 5.80 | 0.95 | 0.33 | 0.936 | Cl 66% |
| 58 | 4.98 to 5.80 | 0.98 | 0.32 | 0.936 | Cl 67% |
| 59 | 4.98 to 5.81 | 1.00 | 0.31 | 0.936 | Cl 68% |
| 60 | 5.00 to 5.83 | 1.03 | 0.32 | 0.936 | Cl 69% |
| 61 | 5.00 to 5.84 | 1.17 | 0.09 | 0.933 | Cl 72% |
| 62 | 5.00 to 5.84 | 1.19 | 0.09 | 0.933 | Cl 72% |
| 63 | 5.02 to 5.85 | 1.20 | 0.10 | 0.933 | Cl 73% |
| 64 | 5.04 to 5.88 | 1.27 | 0.11 | 0.932 | Cl 74% |
| 65 | 5.82 to 7.70 | 0.59 | 0.76 | 0.903 | Cl 78% |
| 66 | 5.83 to 7.78 | 0.60 | 0.77 | 0.903 | Cl 78% |
| 67 | 5.83 to 7.81 | 0.60 | 0.78 | 0.903 | Cl 78% |
| 68 | 5.91 to 7.82 | 0.66 | 0.78 | 0.903 | Cl 79% |
| 69 | 6.98 to 8.34 | 1.03 | 0.58 | 0.889 | Cl 84% |
| 70 | 6.98 to 8.34 | 1.03 | 0.57 | 0.889 | Cl 84% |
| 71 | 6.98 to 8.34 | 1.03 | 0.58 | 0.889 | Cl 84% |
| 72 | 6.99 to 8.36 | 1.05 | 0.59 | 0.888 | Cl 84% |
| 73 | 7.02 to 14.09 | −1.02 | 1.48 | 0.813 | H 69% |
| 74 | 7.02 to 14.11 | −1.03 | 1.47 | 0.813 | H 69% |
| 75 | 7.02 to 14.12 | −1.04 | 1.46 | 0.813 | H 69% |
| 76 | 7.04 to 14.15 | −1.00 | 1.49 | 0.812 | H 69% |
| 77 | 7.96 to 16.14 | −1.36 | 0.34 | 0.733 | H 98% |
| 78 | 7.97 to 16.16 | −1.35 | 0.35 | 0.733 | H 98% |
| 79 | 7.99 to 16.17 | −1.35 | 0.34 | 0.733 | H 98% |
| 80 | 8.01 to 16.19 | −1.35 | 0.34 | 0.732 | H 98% |
| 81 | 15.60 to 20.57 | −0.20 | 0.12 | 0.523 | H 99% |
| 82 | 15.61 to 20.59 | −0.20 | 0.12 | 0.522 | H 99% |
| 83 | 15.61 to 20.63 | −0.21 | 0.11 | 0.522 | H 99% |
| 84 | 15.62 to 20.68 | −0.21 | 0.12 | 0.521 | H 99% |
| 85 | 16.32 to 20.77 | −0.35 | 0.08 | 0.515 | H 99% |
| 86 | 16.33 to 20.81 | −0.35 | 0.07 | 0.514 | H 99% |
| 87 | 16.34 to 20.85 | −0.36 | 0.07 | 0.513 | H 99% |
| 88 | 16.35 to 20.86 | −0.35 | 0.07 | 0.513 | H 99% |
| 89 | 20.38 to 20.99 | 1.47 | 0.23 | 0.428 | H 100% |
| 90 | 20.39 to 21.00 | 1.47 | 0.23 | 0.428 | H 100% |
| 91 | 20.40 to 21.01 | 1.47 | 0.23 | 0.428 | H 100% |
| 92 | 20.41 to 21.02 | 1.47 | 0.23 | 0.427 | H 100% |
| 93 | 21.13 to 23.96 | 1.36 | 0.22 | 0.372 | H 100% |
| 94 | 21.14 to 23.97 | 1.36 | 0.23 | 0.372 | H 100% |
| 95 | 21.15 to 23.97 | 1.36 | 0.22 | 0.372 | H 100% |
| 96 | 21.17 to 23.98 | 1.36 | 0.23 | 0.371 | H 100% |
| 97 | 21.91 to 24.95 | 1.31 | 0.15 | 0.348 | H 100% |
| 98 | 21.93 to 24.96 | 1.31 | 0.15 | 0.348 | H 100% |
| 99 | 21.93 to 24.96 | 1.31 | 0.15 | 0.348 | H 100% |
| 100 | 21.93 to 24.97 | 1.31 | 0.15 | 0.348 | H 100% |
| 101 | 22.08 to 25.40 | 1.08 | 0.10 | 0.309 | H 100% |
| 102 | 22.09 to 25.41 | 1.08 | 0.10 | 0.309 | H 100% |
| 103 | 22.10 to 25.41 | 1.08 | 0.10 | 0.308 | H 100% |
| 104 | 22.10 to 25.42 | 1.08 | 0.10 | 0.308 | H 100% |
| 105 | 22.59 to 25.87 | 1.01 | 0.10 | 0.298 | H 100% |
| 106 | 22.61 to 25.88 | 1.01 | 0.10 | 0.297 | H 100% |
| 107 | 22.61 to 25.88 | 1.01 | 0.10 | 0.297 | H 100% |
| 108 | 22.62 to 25.89 | 1.01 | 0.10 | 0.297 | H 100% |
| 109 | 22.69 to 26.26 | 0.96 | 0.11 | 0.290 | H 100% |
| 110 | 22.70 to 26.27 | 0.96 | 0.11 | 0.290 | H 100% |
| 111 | 22.71 to 26.27 | 0.96 | 0.11 | 0.289 | H 100% |
| 112 | 22.72 to 26.29 | 0.96 | 0.11 | 0.289 | H 100% |
| 113 | 25.90 to 27.77 | 0.92 | 0.05 | 0.255 | H 100% |
| 114 | 25.91 to 27.77 | 0.92 | 0.05 | 0.255 | H 100% |
| 115 | 25.91 to 27.78 | 0.92 | 0.05 | 0.255 | H 100% |
| 116 | 25.92 to 27.79 | 0.92 | 0.05 | 0.255 | H 100% |
| 117 | 25.93 to 28.10 | 0.97 | 0.08 | 0.248 | H 100% |
| 118 | 25.94 to 28.11 | 0.97 | 0.08 | 0.248 | H 100% |
| 119 | 25.95 to 28.11 | 0.97 | 0.08 | 0.248 | H 100% |
| 120 | 25.96 to 28.12 | 0.96 | 0.08 | 0.248 | H 100% |
| 121 | 26.49 to 28.42 | 0.95 | 0.09 | 0.245 | H 100% |
| 122 | 26.49 to 28.43 | 0.95 | 0.09 | 0.245 | H 100% |
| 123 | 26.50 to 28.44 | 0.95 | 0.09 | 0.244 | H 100% |
| 124 | 26.50 to 28.45 | 0.95 | 0.09 | 0.244 | H 100% |
| 125 | 26.51 to 29.42 | 0.78 | 0.09 | 0.223 | H 100% |
| 126 | 26.51 to 29.43 | 0.78 | 0.09 | 0.222 | H 100% |
| 127 | 26.52 to 29.43 | 0.78 | 0.09 | 0.222 | H 100% |
| 128 | 26.53 to 29.44 | 0.78 | 0.08 | 0.222 | H 100% |
| 129 | 27.05 to 30.17 | 0.77 | 0.08 | 0.213 | H 100% |
| 130 | 27.06 to 30.18 | 0.77 | 0.08 | 0.213 | H 100% |
| 131 | 27.06 to 30.19 | 0.77 | 0.08 | 0.213 | H 100% |
| 132 | 27.07 to 30.19 | 0.77 | 0.08 | 0.212 | H 100% |
| 133 | 27.11 to 30.41 | 0.77 | 0.08 | 0.209 | H 100% |
| 134 | 27.12 to 30.41 | 0.77 | 0.08 | 0.209 | H 100% |
| 135 | 27.12 to 30.42 | 0.77 | 0.08 | 0.209 | H 100% |
| 136 | 27.12 to 30.43 | 0.77 | 0.08 | 0.209 | H 100% |
| 137 | 31.74 to 32.45 | 0.53 | 0.04 | 0.159 | H 100% |
| 138 | 31.78 to 32.45 | 0.54 | 0.04 | 0.159 | H 100% |
| 139 | 31.81 to 32.46 | 0.54 | 0.04 | 0.158 | H 100% |
| 140 | 31.85 to 32.47 | 0.54 | 0.04 | 0.158 | H 100% |
| 141 | 32.63 to 34.03 | 0.52 | 0.01 | 0.138 | H 100% |
| 142 | 32.64 to 34.03 | 0.53 | 0.01 | 0.138 | H 100% |
| 143 | 32.64 to 34.04 | 0.53 | 0.01 | 0.138 | H 100% |
| 144 | 32.65 to 34.05 | 0.52 | 0.01 | 0.138 | H 100% |
| 145 | 34.52 to 35.90 | 0.36 | 0.03 | 0.120 | H 100% |
| 146 | 34.53 to 35.96 | 0.37 | 0.03 | 0.120 | H 100% |
| 147 | 34.53 to 36.03 | 0.37 | 0.02 | 0.119 | H 100% |
| 148 | 34.54 to 36.04 | 0.37 | 0.02 | 0.119 | H 100% |
| 149 | 35.00 to 36.15 | 0.35 | 0.01 | 0.112 | H 100% |
| 150 | 35.01 to 36.16 | 0.35 | 0.01 | 0.112 | H 100% |
| 151 | 35.01 to 36.19 | 0.35 | 0.01 | 0.112 | H 100% |
| 152 | 35.02 to 36.21 | 0.35 | 0.01 | 0.112 | H 100% |
| 153 | 37.30 to 38.44 | 0.39 | 0.02 | 0.090 | H 100% |
| 154 | 37.30 to 38.46 | 0.39 | 0.02 | 0.090 | H 100% |
| 155 | 37.31 to 38.49 | 0.39 | 0.02 | 0.089 | H 100% |
| 156 | 37.31 to 38.50 | 0.39 | 0.02 | 0.089 | H 100% |
| 157 | 37.75 to 38.79 | 0.35 | 0.01 | 0.083 | H 100% |
| 158 | 37.76 to 38.80 | 0.35 | 0.01 | 0.083 | H 100% |
| 159 | 37.76 to 38.81 | 0.35 | 0.01 | 0.083 | H 100% |
| 160 | 37.76 to 38.81 | 0.35 | 0.01 | 0.083 | H 100% |
| 161 | 39.88 to 40.28 | 1.06 | 0.01 | 0.068 | H 100% |
| 162 | 39.89 to 40.29 | 1.06 | 0.01 | 0.068 | H 100% |
| 163 | 39.89 to 40.29 | 1.06 | 0.01 | 0.068 | H 100% |
| 164 | 39.89 to 40.30 | 1.06 | 0.01 | 0.068 | H 100% |
| 165 | 39.90 to 40.30 | 1.06 | 0.01 | 0.068 | H 100% |
| 166 | 39.90 to 40.31 | 1.06 | 0.01 | 0.068 | H 100% |
| 167 | 39.91 to 40.31 | 1.06 | 0.01 | 0.068 | H 100% |
| 168 | 39.92 to 40.31 | 1.06 | 0.01 | 0.067 | H 100% |
| 169 | 40.32 to 41.46 | 1.10 | 0.06 | 0.060 | H 100% |
| 170 | 40.33 to 41.47 | 1.10 | 0.06 | 0.060 | H 100% |
| 171 | 40.34 to 41.47 | 1.10 | 0.06 | 0.060 | H 100% |
| 172 | 40.34 to 41.47 | 1.10 | 0.05 | 0.060 | H 100% |
| 173 | 40.35 to 41.49 | 1.09 | 0.05 | 0.059 | H 100% |
| 174 | 40.36 to 41.49 | 1.09 | 0.05 | 0.059 | H 100% |
| 175 | 40.36 to 41.50 | 1.09 | 0.05 | 0.059 | H 100% |
| 176 | 40.37 to 41.50 | 1.09 | 0.05 | 0.059 | H 100% |
| 177 | 41.24 to 41.79 | 0.97 | 0.06 | 0.057 | H 100% |
| 178 | 41.25 to 41.79 | 0.97 | 0.06 | 0.057 | H 100% |
| 179 | 41.25 to 41.79 | 0.97 | 0.06 | 0.057 | H 100% |
| 180 | 41.25 to 41.80 | 0.97 | 0.06 | 0.057 | H 100% |
| 181 | 41.31 to 41.82 | 0.97 | 0.06 | 0.057 | H 100% |
| 182 | 41.31 to 41.83 | 0.97 | 0.06 | 0.057 | H 100% |
| 183 | 41.31 to 41.83 | 0.97 | 0.06 | 0.057 | H 100% |
| 184 | 41.32 to 41.84 | 0.97 | 0.06 | 0.057 | H 100% |
| 185 | 41.35 to 43.06 | 1.01 | 0.02 | 0.050 | H 100% |
| 186 | 41.35 to 43.07 | 1.01 | 0.02 | 0.050 | H 100% |
| 187 | 41.36 to 43.07 | 1.01 | 0.02 | 0.050 | H 100% |
| 188 | 41.36 to 43.08 | 1.01 | 0.02 | 0.050 | H 100% |
| 189 | 41.40 to 43.36 | 1.02 | 0.02 | 0.049 | H 100% |
| 190 | 41.40 to 43.36 | 1.02 | 0.02 | 0.049 | H 100% |
| 191 | 41.41 to 43.37 | 1.02 | 0.02 | 0.049 | H 100% |
| 192 | 41.41 to 43.37 | 1.02 | 0.02 | 0.049 | H 100% |

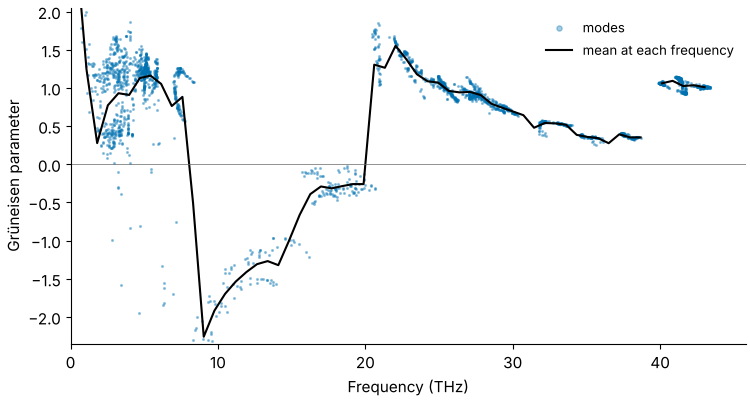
The volume Grüneisen parameters of 2,500 modes of S6 picked at random from the mesh, of which 22 lie outside the plot. A positive one softens as the crystal swells. Modes with a negative one hold 11.1% of the heat capacity at 300 K.

#### Expansion to first order

Warming at a fixed cell builds up a thermal pressure, positive in compression, whose slope with temperature is Σ c·γᵢ/V over the modes, where c is a mode's heat capacity. Letting the cell yield turns that into α = S·Σ c·γ/V. At 300 K, Cv = 1.5178 k per atom and V = 11.950 Å³ per atom, so Cv/V = 1.7536 MPa/K.

| Direction | γ, weighted by heat capacity | Thermal pressure's slope (MPa/K) | α (10⁻⁶/K) |
| --- | --- | --- | --- |
| xx | 0.924 | 1.621 | 6.88 |
| yy | 0.923 | 1.619 | 6.87 |
| zz | 0.465 | 0.816 | 11.23 |
| yz | −0.002 | −0.003 | −0.18 |
| xz | −0.001 | −0.001 | −0.10 |
| xy | 0.000 | −0.001 | −0.01 |

The first three add up to a volume coefficient of 25.0×10⁻⁶/K, and the shears are engineering strains. The tensor's principal values are 6.9, 6.9, 11.2×10⁻⁶/K. Zero-point motion alone swells the static cell by 2.13% in volume. The heat capacity at constant pressure adds T·V·α·C·α, which is 0.0082 k per atom at 300 K.

| T (K) | γ = αBV/Cv | α along a (10⁻⁶/K) | along b | along c | α volume | Volume over the static one (%) | Cp (J/(K mol of atoms)) |
| --- | --- | --- | --- | --- | --- | --- | --- |
| 30 | 0.792 | 0.57 | 0.57 | 1.77 | 2.91 | 2.130 | 1.152 |
| 40 | 0.740 | 1.23 | 1.23 | 2.64 | 5.10 | 2.133 | 2.162 |
| 50 | 0.730 | 1.94 | 1.94 | 3.54 | 7.43 | 2.140 | 3.194 |
| 75 | 0.727 | 3.37 | 3.37 | 5.59 | 12.34 | 2.165 | 5.326 |
| 100 | 0.718 | 4.18 | 4.19 | 7.09 | 15.47 | 2.200 | 6.763 |
| 125 | 0.703 | 4.63 | 4.64 | 8.11 | 17.39 | 2.241 | 7.763 |
| 150 | 0.687 | 4.92 | 4.94 | 8.83 | 18.69 | 2.286 | 8.548 |
| 200 | 0.657 | 5.46 | 5.47 | 9.80 | 20.74 | 2.385 | 9.922 |
| 250 | 0.635 | 6.11 | 6.13 | 10.55 | 22.79 | 2.494 | 11.293 |
| 300 | 0.620 | 6.87 | 6.88 | 11.22 | 24.98 | 2.613 | 12.688 |
| 350 | 0.610 | 7.65 | 7.66 | 11.85 | 27.16 | 2.744 | 14.047 |
| 400 | 0.603 | 8.39 | 8.41 | 12.43 | 29.23 | 2.885 | 15.318 |
| 450 | 0.598 | 9.09 | 9.10 | 12.93 | 31.12 | 3.036 | 16.470 |
| 500 | 0.595 | 9.71 | 9.72 | 13.37 | 32.80 | 3.195 | 17.497 |
| 600 | 0.590 | 10.73 | 10.75 | 14.07 | 35.55 | 3.538 | 19.192 |
| 700 | 0.587 | 11.52 | 11.53 | 14.58 | 37.62 | 3.904 | 20.491 |
| 800 | 0.585 | 12.11 | 12.12 | 14.95 | 39.18 | 4.288 | 21.491 |
| 900 | 0.583 | 12.56 | 12.57 | 15.23 | 40.36 | 4.686 | 22.274 |
| 1000 | 0.582 | 12.91 | 12.92 | 15.44 | 41.27 | 5.095 | 22.898 |

Under 30 K the mesh is too coarse for the few modes that count.

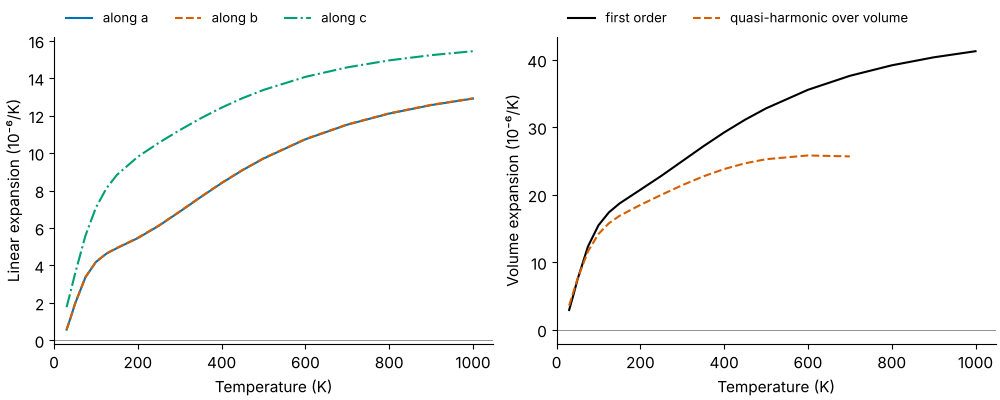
The coefficients of thermal expansion of S6, along the conventional cell's axes to first order (left) and of its volume (right). The quasi-harmonic curve ends where its least free energy leaves the volumes in the fit, or at 1,000 K.

#### The quasi-harmonic approximation over volume

At each of these volumes the cell's shape and the atoms were relaxed in the static potential, and the phonons were calculated again. Energies are in meV per atom, the static one being measured from the static minimum.

| Change (%) | Volume (Å³/atom) | Static energy | Static pressure (GPa) | Lowest mode (THz) | Mean (THz) | Phonons' free energy at 0 K | 300 K | 600 K | 900 K | In the fit |
| --- | --- | --- | --- | --- | --- | --- | --- | --- | --- | --- |
| −3.5 | 11.532 | 2.35 | 1.948 | 7.34i | 21.063 | 130.76 | 107.84 | 44.10 | −48.92 | yes |
| −2.0 | 11.711 | 0.72 | 1.006 | 7.06i | 20.841 | 129.37 | 106.11 | 41.72 | −52.09 | yes |
| −1.0 | 11.831 | 0.17 | 0.468 | 6.90i | 20.709 | 128.54 | 105.10 | 40.35 | −53.92 | yes |
| 0.0 | 11.950 | 0.00 | 0.000 | 6.79i | 20.591 | 127.81 | 104.20 | 39.15 | −55.51 | yes |
| 1.0 | 12.070 | 0.15 | −0.400 | 6.65i | 20.488 | 127.17 | 103.41 | 38.06 | −56.96 | yes |
| 2.0 | 12.189 | 0.58 | −0.718 | 6.55i | 20.402 | 126.63 | 102.70 | 37.05 | −58.33 | yes |
| 3.5 | 12.369 | 1.57 | −1.023 | 6.44i | 20.317 | 126.10 | 101.96 | 35.96 | −59.83 | yes |
| 5.0 | 12.548 | 2.78 | −1.017 | 6.42i | 20.313 | 126.07 | 101.91 | 35.87 | −59.96 | no |
| 7.0 | 12.787 | 3.78 | −0.605 | 6.59i | 20.422 | 126.76 | 102.83 | 37.21 | −58.11 | no |
| 9.5 | 13.086 | 4.44 | −0.163 | 6.72i | 20.542 | 127.50 | 103.75 | 38.47 | −56.44 | no |

Modes that are imaginary or under 0.1 THz are left out of the sums, and take their entropy with them. So the fit uses the longest run of volumes round the static one in which a real lowest mode keeps a third of its frequency, the share that is left out changes by under 0.05%, the cell relaxed, and the results lie on smooth curves.

The static energy is fitted by a third-order Birch–Murnaghan curve, which gives the calculated pressures within 0.05 GPa, and the phonons' free energy by a parabola, which misses it at 300 K by at most 0.038 meV per atom. Their sum F is least at the equilibrium volume. There B = V·∂²F/∂V², α = (∂s/∂V)/B with s the entropy, and Cp = Cv + T·V·B·α².

| T (K) | Volume (Å³/atom) | B (GPa) | α volume (10⁻⁶/K) | The same to first order | Cp (J/(K mol of atoms)) |
| --- | --- | --- | --- | --- | --- |
| 0 | 12.1676 | 44.2 | 0.0 | 0.0 | 0.000 |
| 50 | 12.1695 | 44.1 | 7.5 | 7.4 | 3.257 |
| 75 | 12.1724 | 44.0 | 11.6 | 12.3 | 5.391 |
| 100 | 12.1764 | 43.9 | 14.2 | 15.5 | 6.816 |
| 125 | 12.1810 | 43.8 | 15.8 | 17.4 | 7.806 |
| 150 | 12.1858 | 43.8 | 16.9 | 18.7 | 8.585 |
| 200 | 12.1967 | 43.6 | 18.5 | 20.7 | 9.963 |
| 250 | 12.2084 | 43.5 | 20.0 | 22.8 | 11.344 |
| 300 | 12.2211 | 43.4 | 21.4 | 25.0 | 12.746 |
| 350 | 12.2345 | 43.3 | 22.7 | 27.2 | 14.105 |
| 400 | 12.2487 | 43.3 | 23.8 | 29.2 | 15.367 |
| 450 | 12.2636 | 43.3 | 24.7 | 31.1 | 16.503 |
| 500 | 12.2791 | 43.3 | 25.3 | 32.8 | 17.505 |
| 600 | 12.3104 | 43.5 | 25.8 | 35.5 | 19.135 |
| 700 | 12.3422 | 43.9 | 25.7 | 37.6 | 20.352 |

By 800 K the least free energy has left the volumes in the fit, and no value is given.

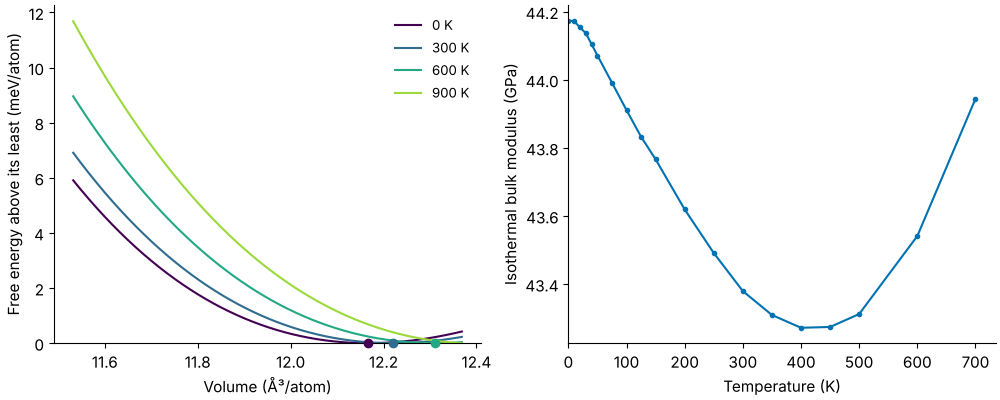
The fitted quasi-harmonic free energy of S6 against volume, each curve measured from its own lowest value, with a dot on each minimum that lies inside the range (left). The bulk modulus is the curvature at the minimum (right).

#### Error bars

The first-order calculation was repeated with a supercell of 1792 atoms, a mesh of 12×12×2 and strains of ±1.0%. Its lowest mode is 6.52i THz. At 300 K the two runs give the following.

| Run | α along a (10⁻⁶/K) | along b | along c | α volume | γ = αBV/Cv | Static B (GPa) | Cp (J/(K mol of atoms)) | Entropy (J/(K mol of atoms)) |
| --- | --- | --- | --- | --- | --- | --- | --- | --- |
| Main | 6.87 | 6.88 | 11.22 | 24.98 | 0.62 | 43.55 | 12.69 | 15.21 |
| Repeated | 6.97 | 6.97 | 11.83 | 25.78 | 0.64 | 43.51 | 12.69 | 15.20 |

The fit over volume was repeated without an outer volume.

| Fit | B (GPa) | α volume (10⁻⁶/K) |
| --- | --- | --- |
| All volumes | 43.38 | 21.41 |
| Without the smallest | 43.00 | 22.41 |

| Value | Source | Arithmetic | Change |
| --- | --- | --- | --- |
| Volume expansion, first order (10⁻⁶/K) | supercell, mesh and strain | 25.78 − 24.98 | 0.80 |
| Volume expansion, first order (10⁻⁶/K) | the two theories | 21.41 − 24.98 | −3.57 |
| Volume expansion, quasi-harmonic over volume (10⁻⁶/K) | the two theories | 24.98 − 21.41 | 3.57 |
| Volume expansion, quasi-harmonic over volume (10⁻⁶/K) | the fit's range | 22.41 − 21.41 | 1.00 |
| Grüneisen parameter, αBV/Cv | supercell, mesh and strain | 0.64 − 0.62 | 0.02 |
| Grüneisen parameter, αBV/Cv | the two theories | −3.57 × 0.0248, which is BV/Cv in 10⁶ K | −0.09 |
| Cp (J/(K mol of atoms)) | supercell, mesh and strain | 12.69 − 12.69 | 0.00 |
| Cp (J/(K mol of atoms)) | the expansion's bar | 2 × 3.66/24.98 × 0.07, which is Cp − Cv | 0.02 |
| Vibrational entropy (J/(K mol of atoms)) | supercell, mesh and strain | 15.20 − 15.21 | −0.01 |
| Static bulk modulus (GPa) | supercell, mesh and strain | 43.51 − 43.55 | −0.04 |
| Bulk modulus, quasi-harmonic over volume (GPa) | the fit's range | 43.00 − 43.38 | −0.38 |

A value's bar is the root of the sum of the squares of its changes, and at least one in the last place that is printed.

### The polymorph's values

| At 300 K | Value | Error bar | The bar covers |
| --- | --- | --- | --- |
| Volume expansion, first order (10⁻⁶/K) | 25.0 | ±3.7 | supercell, mesh and strain; the two theories |
| Volume expansion, quasi-harmonic over volume (10⁻⁶/K) | 21.4 | ±3.7 | the two theories; the fit's range |
| Grüneisen parameter, αBV/Cv | 0.62 | ±0.09 | supercell, mesh and strain; the two theories |
| Cp (J/(K mol of atoms)) | 12.69 | ±0.02 | supercell, mesh and strain; the expansion's bar |
| Vibrational entropy (J/(K mol of atoms)) | 15.21 | ±0.01 | supercell, mesh and strain |
| Static bulk modulus (GPa) | 43.6 | ±0.1 | supercell, mesh and strain |
| Bulk modulus, quasi-harmonic over volume (GPa) | 43.4 | ±0.4 | the fit's range |
| Cp (J/(g K)) | 0.283 | ±0.001 | supercell, mesh and strain; the expansion's bar |
| Debye temperature of the hot limit, from the mean square frequency (K) | 1566 | not calculated | nothing |

The linear expansion of S6 at 300 K, to first order and in 10⁻⁶/K, is:

| Run | Along a | Along b | Along c | Least principal value | Middle | Greatest |
| --- | --- | --- | --- | --- | --- | --- |
| Main | 6.9 | 6.9 | 11.2 | 6.9 | 6.9 | 11.2 |
| Repeated with other settings | 7.0 | 7.0 | 11.8 | 7.0 | 7.0 | 11.8 |

As a test, six supercells were drawn from the harmonic phonons' own distribution of displacements, with zero-point motion. This is the rms force that the harmonic constants miss in them, as a share of the whole, at the first of 100, 300 and 600 K where it passes 40%. The test's supercell is smaller than the phonons', and has harmonic constants of its own. A large share need not shift an element's mean frequency much.

| T (K) | All atoms of S6 | H | Cl | Tb |
| --- | --- | --- | --- | --- |
| 100 | 32% | 27% | 18% | 42% |

No bar covers anharmonicity beyond the quasi-harmonic level or the functional's error. With the force constants interpolated between the supercell's own wave vectors, S6 has imaginary modes down to 6.95i THz, which are left out of any sum that meets them. At q = (1/3, −1/3, 0) in the conventional cell's reciprocal axes, interpolation gives 6.95i THz, and a supercell that holds that wave vector gives 6.91i THz. So the structure may distort when cold, and values that hang on the lowest modes are unsure. For Tb in S6 42% of the rms force isn't harmonic at 100 K, so that element's motion is rough from there. No separate long-range electric term is added to the phonons, so the splitting of longitudinal from transverse optical modes is missing at Γ and rough near it. Values above room temperature assume that the phase survives.

The route over volume fits a parabola to the phonons' free energy and entropy. On the same volumes, other polynomials give:

| T (K) | Fit | Volume expansion (10⁻⁶/K) | Bulk modulus (GPa) |
| --- | --- | --- | --- |
| 300 | Parabola, as above | 21.4 | 43.4 |
| 300 | Cubic | 20.9 | 45.9 |
| 300 | Quartic | 19.9 | 50.0 |

So these quasi-harmonic values hang on the fit's order, which no bar covers. The higher orders also follow the noise more, so they don't replace the parabola's.

## Thermal conductivity of the lattice of polymorph S6

The phonons here are calculated in the learned interatomic potential that was used for the structure search.

Phonons carry heat in two ways. Each mode travels as a particle until it is scattered, which gives κ = Σ c·v·v·τ/V from its heat capacity c, group velocity v and lifetime τ. Where branches lie closer together than their widths, heat also passes between them like a wave. That second part, the coherence, comes from the terms of the Green–Kubo formula that join two different branches at one wave vector, each weighted by a Lorentzian of their difference in frequency with the sum of their widths. It is negligible in simple crystals, but its share grows with temperature, and it can dominate in large or soft cells. Both need the modes' widths, and so the cubic part of the energy.

### Polymorph S6

The structure (64 atoms in the primitive cell) is at rest in the potential, and its harmonic constants come from a supercell of 3392 atoms.

#### How anharmonic it is

Six supercells were drawn at each temperature from the harmonic phonons' own distribution of displacements, with zero-point motion and without modes under 0.3 THz. The measure is the rms of the force that the harmonic constants miss, over the rms of the whole force. The test's supercell is smaller than the phonons', and has harmonic constants of its own. Perturbation theory is taken here to be rough where that passes 0.4.

| T (K) | All atoms | H | Cl | Tb |
| --- | --- | --- | --- | --- |
| 100 | 0.320 | 0.268 | 0.180 | 0.417 |
| 300 | 0.332 | 0.294 | 0.235 | 0.395 |
| 600 | 0.384 | 0.370 | 0.317 | 0.408 |

#### Third-order force constants

Each atom of the primitive cell was moved by ±0.03 Å along each axis, together with each atom within 5.10 Å of it, in a supercell of 640 atoms. That took 112,608 supercells. From the force F on a third atom, Φ = −[F(+,+) − F(+,−) − F(−,+) + F(−,−)]/(4h²), where h is the step. The constants were kept for the 88,840 ordered sets of three atoms, the first in the primitive cell, that all lie within that range of one another. They should not depend on the order of the three, and averaging over the orders changed them by 1.40%. They should also sum to zero over any one atom, since moving the whole crystal costs nothing. The cut-off breaks that rule slightly, and restoring it changed them by 1.45%.

#### Widths

A mode decays into two others, or merges with one, at a rate given by the golden rule, and its width is that rate over 2π. The sum runs over a mesh of 75 wave vectors, of which 38 are distinct, with tetrahedra for the conservation of energy. Natural isotopes add a width that doesn't depend on temperature. Widths here are full widths in THz, and a lifetime is τ = 1/(2π × width). These are the optical modes at Γ. The rule fails for a mode that is wider than its frequency, and overstates the isotopes' width in a flat branch. No separate long-range electric term is added to the phonons, so the splitting of longitudinal from transverse optical modes is missing at Γ and rough near it.

| Mode | THz | Width at 100 K | 300 K | 600 K | From isotopes | Lifetime at 300 K (ps) |
| --- | --- | --- | --- | --- | --- | --- |
| 4 | 0.21 | 0.0009 | 0.0026 | 0.0052 | 0.0000 | 61.1 |
| 5 | 0.21 | 0.0010 | 0.0029 | 0.0058 | 0.0000 | 54.5 |
| 6 | 0.22 | 0.0007 | 0.0022 | 0.0044 | 0.0000 | 72.6 |
| 7 | 0.22 | 0.0008 | 0.0024 | 0.0047 | 0.0000 | 67.6 |
| 8 | 0.32 | 0.0015 | 0.0045 | 0.0091 | 0.0000 | 35.2 |
| 9 | 0.33 | 0.0013 | 0.0042 | 0.0084 | 0.0000 | 38.2 |
| 10 | 0.45 | 0.0011 | 0.0034 | 0.0069 | 0.0000 | 46.3 |
| 11 | 0.46 | 0.0012 | 0.0036 | 0.0072 | 0.0000 | 44.6 |
| 12 | 0.68 | 0.0036 | 0.0113 | 0.0228 | 0.0000 | 14.1 |
| 13 | 0.85 | 0.0003 | 0.0012 | 0.0026 | 0.0000 | 135 |
| 14 | 0.85 | 0.0003 | 0.0012 | 0.0027 | 0.0000 | 129 |
| 15 | 0.90 | 0.0009 | 0.0031 | 0.0064 | 0.0000 | 52.2 |
| 16 | 0.90 | 0.0009 | 0.0030 | 0.0062 | 0.0000 | 53.9 |
| 17 | 0.90 | 0.0007 | 0.0025 | 0.0053 | 0.0000 | 64.1 |
| 18 | 0.90 | 0.0007 | 0.0024 | 0.0050 | 0.0000 | 67.5 |
| 19 | 0.95 | 0.0010 | 0.0035 | 0.0073 | 0.0000 | 45.6 |
| 20 | 0.95 | 0.0010 | 0.0035 | 0.0073 | 0.0000 | 45.6 |
| 21 | 1.60 | 0.0011 | 0.0048 | 0.0124 | 0.0000 | 32.9 |
| 22 | 1.60 | 0.0011 | 0.0048 | 0.0124 | 0.0000 | 32.9 |
| 23 | 1.62 | 0.0014 | 0.0058 | 0.0147 | 0.0000 | 27.3 |
| 24 | 1.62 | 0.0014 | 0.0058 | 0.0146 | 0.0000 | 27.6 |
| 25 | 1.62 | 0.0013 | 0.0057 | 0.0144 | 0.0000 | 28.0 |
| 26 | 1.62 | 0.0013 | 0.0056 | 0.0142 | 0.0000 | 28.4 |
| 27 | 1.64 | 0.0015 | 0.0060 | 0.0150 | 0.0000 | 26.4 |
| 28 | 1.64 | 0.0015 | 0.0061 | 0.0150 | 0.0000 | 26.3 |
| 29 | 1.76 | 0.0004 | 0.0015 | 0.0032 | 0.0000 | 106 |
| 30 | 1.88 | 0.0013 | 0.0044 | 0.0092 | 0.0000 | 36.1 |
| 31 | 1.88 | 0.0013 | 0.0046 | 0.0096 | 0.0000 | 34.6 |
| 32 | 1.98 | 0.0023 | 0.0077 | 0.0159 | 0.0000 | 20.5 |
| 33 | 2.14 | 0.0017 | 0.0074 | 0.0187 | 0.0000 | 21.4 |
| 34 | 2.14 | 0.0017 | 0.0073 | 0.0184 | 0.0000 | 21.7 |
| 35 | 2.14 | 0.0017 | 0.0073 | 0.0184 | 0.0000 | 21.8 |
| 36 | 2.14 | 0.0017 | 0.0073 | 0.0185 | 0.0000 | 21.7 |
| 37 | 2.14 | 0.0017 | 0.0074 | 0.0185 | 0.0000 | 21.6 |
| 38 | 2.14 | 0.0017 | 0.0073 | 0.0183 | 0.0000 | 21.7 |
| 39 | 2.15 | 0.0017 | 0.0073 | 0.0183 | 0.0000 | 21.9 |
| 40 | 2.15 | 0.0017 | 0.0072 | 0.0180 | 0.0000 | 22.0 |
| 41 | 3.25 | 0.0012 | 0.0058 | 0.0188 | 0.0000 | 27.4 |
| 42 | 3.30 | 0.0015 | 0.0065 | 0.0195 | 0.0000 | 24.4 |
| 43 | 3.30 | 0.0015 | 0.0065 | 0.0195 | 0.0000 | 24.5 |
| 44 | 3.34 | 0.0017 | 0.0071 | 0.0199 | 0.0000 | 22.4 |
| 45 | 4.25 | 0.0020 | 0.0078 | 0.0192 | 0.0000 | 20.3 |
| 46 | 4.26 | 0.0022 | 0.0086 | 0.0206 | 0.0000 | 18.5 |
| 47 | 4.26 | 0.0022 | 0.0087 | 0.0209 | 0.0000 | 18.2 |
| 48 | 4.27 | 0.0024 | 0.0095 | 0.0223 | 0.0000 | 16.7 |
| 49 | 4.90 | 0.0053 | 0.0205 | 0.0425 | 0.0101 | 5.19 |
| 50 | 4.90 | 0.0053 | 0.0204 | 0.0424 | 0.0098 | 5.27 |
| 51 | 4.90 | 0.0053 | 0.0205 | 0.0426 | 0.0093 | 5.34 |
| 52 | 4.90 | 0.0053 | 0.0204 | 0.0422 | 0.0076 | 5.70 |
| 53 | 4.90 | 0.0053 | 0.0204 | 0.0423 | 0.0077 | 5.67 |
| 54 | 4.90 | 0.0053 | 0.0204 | 0.0423 | 0.0076 | 5.68 |
| 55 | 4.90 | 0.0053 | 0.0205 | 0.0424 | 0.0053 | 6.18 |
| 56 | 4.90 | 0.0053 | 0.0204 | 0.0424 | 0.0055 | 6.14 |
| 57 | 4.97 | 0.0058 | 0.0216 | 0.0446 | 0.0295 | 3.11 |
| 58 | 4.98 | 0.0058 | 0.0216 | 0.0445 | 0.0296 | 3.11 |
| 59 | 4.98 | 0.0058 | 0.0216 | 0.0446 | 0.0274 | 3.25 |
| 60 | 4.98 | 0.0058 | 0.0216 | 0.0446 | 0.0301 | 3.08 |
| 61 | 4.98 | 0.0058 | 0.0217 | 0.0449 | 0.0275 | 3.23 |
| 62 | 4.98 | 0.0058 | 0.0218 | 0.0450 | 0.0234 | 3.52 |
| 63 | 5.02 | 0.0054 | 0.0206 | 0.0427 | 0.0182 | 4.10 |
| 64 | 5.02 | 0.0053 | 0.0204 | 0.0424 | 0.0177 | 4.17 |
| 65 | 7.70 | 0.0262 | 0.0682 | 0.1382 | 0.0164 | 1.88 |
| 66 | 7.82 | 0.0324 | 0.0828 | 0.1663 | 0.0129 | 1.66 |
| 67 | 7.82 | 0.0314 | 0.0803 | 0.1614 | 0.0128 | 1.71 |
| 68 | 7.83 | 0.0318 | 0.0814 | 0.1637 | 0.0131 | 1.68 |
| 69 | 8.35 | 0.0439 | 0.1083 | 0.2148 | 0.0020 | 1.44 |
| 70 | 8.35 | 0.0408 | 0.1005 | 0.1998 | 0.0020 | 1.55 |
| 71 | 8.35 | 0.0397 | 0.0979 | 0.1949 | 0.0020 | 1.59 |
| 72 | 8.37 | 0.0424 | 0.1044 | 0.2073 | 0.0019 | 1.50 |
| 73 | 14.11 | 0.2148 | 0.4776 | 1.0160 | 0.0016 | 0.332 |
| 74 | 14.12 | 0.2144 | 0.4770 | 1.0162 | 0.0016 | 0.333 |
| 75 | 14.14 | 0.2171 | 0.4829 | 1.0291 | 0.0015 | 0.329 |
| 76 | 14.17 | 0.2292 | 0.5067 | 1.0798 | 0.0015 | 0.313 |
| 77 | 16.16 | 0.3324 | 0.6834 | 1.3617 | 0.0001 | 0.233 |
| 78 | 16.19 | 0.3439 | 0.7263 | 1.4630 | 0.0000 | 0.219 |
| 79 | 16.20 | 0.3431 | 0.7419 | 1.5014 | 0.0000 | 0.215 |
| 80 | 16.22 | 0.3337 | 0.7082 | 1.4202 | 0.0000 | 0.225 |
| 81 | 20.64 | 0.2284 | 0.4286 | 0.8092 | 0.0029 | 0.369 |
| 82 | 20.67 | 0.2103 | 0.3926 | 0.7396 | 0.0031 | 0.402 |
| 83 | 20.68 | 0.2033 | 0.3826 | 0.7237 | 0.0031 | 0.413 |
| 84 | 20.76 | 0.1761 | 0.3776 | 0.7386 | 0.0059 | 0.415 |
| 85 | 20.82 | 0.2362 | 0.4321 | 0.8114 | 0.0081 | 0.362 |
| 86 | 20.87 | 0.2762 | 0.7369 | 1.5196 | 0.0129 | 0.212 |
| 87 | 20.88 | 0.2802 | 0.7011 | 1.4494 | 0.0208 | 0.220 |
| 88 | 20.89 | 0.3556 | 1.0070 | 2.1578 | 0.0190 | 0.155 |
| 89 | 20.89 | 0.3565 | 1.0082 | 2.1600 | 0.0382 | 0.152 |
| 90 | 20.90 | 0.3365 | 0.9643 | 2.0674 | 0.0192 | 0.162 |
| 91 | 20.91 | 0.3547 | 0.9967 | 2.1301 | 0.0186 | 0.157 |
| 92 | 20.91 | 0.3837 | 1.1270 | 2.4357 | 0.0193 | 0.139 |
| 93 | 20.92 | 0.3802 | 1.1537 | 2.5031 | 0.0173 | 0.136 |
| 94 | 20.92 | 0.3533 | 1.0032 | 2.1486 | 0.0153 | 0.156 |
| 95 | 20.93 | 0.3813 | 1.0826 | 2.3272 | 0.0152 | 0.145 |
| 96 | 20.95 | 0.4010 | 1.1534 | 2.4897 | 0.0128 | 0.136 |
| 97 | 21.91 | 0.4473 | 1.7820 | 3.9392 | 0.0021 | 0.0892 |
| 98 | 21.91 | 0.4824 | 1.8543 | 4.0778 | 0.0021 | 0.0857 |
| 99 | 21.92 | 0.4639 | 1.7891 | 3.9317 | 0.0021 | 0.0889 |
| 100 | 21.93 | 0.4755 | 1.8140 | 3.9778 | 0.0021 | 0.0876 |
| 101 | 21.93 | 0.4689 | 1.8366 | 4.0440 | 0.0022 | 0.0866 |
| 102 | 21.94 | 0.4839 | 1.8785 | 4.1296 | 0.0022 | 0.0846 |
| 103 | 21.94 | 0.4744 | 1.8289 | 4.0133 | 0.0023 | 0.0869 |
| 104 | 21.94 | 0.4915 | 1.8683 | 4.0941 | 0.0023 | 0.0851 |
| 105 | 22.59 | 0.6617 | 2.4979 | 5.3637 | 0.0061 | 0.0636 |
| 106 | 22.60 | 0.6610 | 2.4747 | 5.3108 | 0.0061 | 0.0642 |
| 107 | 22.60 | 0.6458 | 2.4081 | 5.1663 | 0.0061 | 0.0659 |
| 108 | 22.60 | 0.6329 | 2.3522 | 5.0485 | 0.0062 | 0.0675 |
| 109 | 22.61 | 0.6481 | 2.4012 | 5.1478 | 0.0061 | 0.0661 |
| 110 | 22.62 | 0.5737 | 2.1187 | 4.5535 | 0.0062 | 0.0749 |
| 111 | 22.62 | 0.5619 | 2.0548 | 4.4142 | 0.0061 | 0.0772 |
| 112 | 22.63 | 0.4793 | 1.6996 | 3.6572 | 0.0055 | 0.0933 |
| 113 | 25.88 | 0.3799 | 0.9618 | 1.9133 | 0.0073 | 0.164 |
| 114 | 25.88 | 0.3828 | 0.9741 | 1.9397 | 0.0068 | 0.162 |
| 115 | 25.89 | 0.3790 | 0.9636 | 1.9187 | 0.0062 | 0.164 |
| 116 | 25.89 | 0.3943 | 0.9859 | 1.9572 | 0.0062 | 0.160 |
| 117 | 25.89 | 0.4513 | 1.0621 | 2.0827 | 0.0060 | 0.149 |
| 118 | 25.90 | 0.4099 | 1.0299 | 2.0504 | 0.0057 | 0.154 |
| 119 | 25.91 | 0.3959 | 1.0200 | 2.0413 | 0.0056 | 0.155 |
| 120 | 25.91 | 0.4733 | 1.1677 | 2.3219 | 0.0057 | 0.136 |
| 121 | 26.47 | 0.3615 | 0.9968 | 2.0377 | 0.0031 | 0.159 |
| 122 | 26.47 | 0.3605 | 0.9829 | 2.0050 | 0.0031 | 0.161 |
| 123 | 26.48 | 0.3603 | 0.9816 | 2.0021 | 0.0032 | 0.162 |
| 124 | 26.49 | 0.3586 | 0.9795 | 2.0000 | 0.0032 | 0.162 |
| 125 | 26.49 | 0.3546 | 0.9537 | 1.9405 | 0.0032 | 0.166 |
| 126 | 26.49 | 0.3628 | 1.0006 | 2.0469 | 0.0033 | 0.159 |
| 127 | 26.50 | 0.3627 | 0.9963 | 2.0367 | 0.0034 | 0.159 |
| 128 | 26.51 | 0.3535 | 0.9409 | 1.9104 | 0.0035 | 0.169 |
| 129 | 27.09 | 0.3456 | 0.7886 | 1.5451 | 0.0224 | 0.196 |
| 130 | 27.09 | 0.3443 | 0.7842 | 1.5353 | 0.0224 | 0.197 |
| 131 | 27.10 | 0.3473 | 0.7948 | 1.5579 | 0.0236 | 0.194 |
| 132 | 27.10 | 0.3490 | 0.8006 | 1.5703 | 0.0241 | 0.193 |
| 133 | 27.10 | 0.3473 | 0.7965 | 1.5628 | 0.0242 | 0.194 |
| 134 | 27.11 | 0.3480 | 0.7997 | 1.5697 | 0.0242 | 0.193 |
| 135 | 27.11 | 0.3495 | 0.8054 | 1.5825 | 0.0242 | 0.192 |
| 136 | 27.12 | 0.3494 | 0.8052 | 1.5820 | 0.0243 | 0.192 |
| 137 | 31.71 | 0.7384 | 2.2842 | 4.8085 | 0.0000 | 0.0697 |
| 138 | 32.20 | 0.6014 | 1.6035 | 3.2459 | 0.0464 | 0.0965 |
| 139 | 32.21 | 0.5599 | 1.4105 | 2.8196 | 0.0436 | 0.109 |
| 140 | 32.33 | 0.5501 | 1.3079 | 2.5778 | 0.0003 | 0.122 |
| 141 | 34.03 | 0.8792 | 1.8293 | 3.5256 | 0.0006 | 0.0870 |
| 142 | 34.04 | 0.8837 | 1.8491 | 3.5704 | 0.0009 | 0.0860 |
| 143 | 34.05 | 0.8860 | 1.8851 | 3.6584 | 0.0003 | 0.0844 |
| 144 | 34.06 | 0.8962 | 1.9370 | 3.7765 | 0.0000 | 0.0822 |
| 145 | 35.93 | 1.0596 | 2.0685 | 3.7475 | 0.0202 | 0.0762 |
| 146 | 36.03 | 1.2130 | 2.2143 | 3.9227 | 0.0129 | 0.0715 |
| 147 | 36.03 | 1.1750 | 2.1407 | 3.7897 | 0.0123 | 0.0739 |
| 148 | 36.05 | 1.4963 | 2.6270 | 4.5976 | 0.0113 | 0.0603 |
| 149 | 36.16 | 0.8584 | 1.4655 | 2.5473 | 0.0033 | 0.108 |
| 150 | 36.19 | 0.5969 | 1.0205 | 1.7756 | 0.0013 | 0.156 |
| 151 | 36.21 | 0.8545 | 1.5196 | 2.6711 | 0.0010 | 0.105 |
| 152 | 36.26 | 0.3582 | 0.5843 | 1.0025 | 0.0000 | 0.272 |
| 153 | 38.47 | 0.8203 | 1.1649 | 1.8909 | 0.0344 | 0.133 |
| 154 | 38.51 | 0.7916 | 1.1201 | 1.8142 | 0.0303 | 0.138 |
| 155 | 38.52 | 0.7907 | 1.1173 | 1.8084 | 0.0296 | 0.139 |
| 156 | 38.55 | 0.7634 | 1.0762 | 1.7402 | 0.0271 | 0.144 |
| 157 | 38.81 | 1.0154 | 1.6009 | 2.6927 | 0.0002 | 0.0994 |
| 158 | 38.82 | 0.9560 | 1.4921 | 2.5011 | 0.0005 | 0.107 |
| 159 | 38.83 | 0.8980 | 1.3849 | 2.3118 | 0.0002 | 0.115 |
| 160 | 38.83 | 0.8667 | 1.3266 | 2.2088 | 0.0000 | 0.120 |
| 161 | 40.28 | 0.3851 | 0.4536 | 0.6641 | 0.0239 | 0.333 |
| 162 | 40.29 | 0.3696 | 0.4382 | 0.6441 | 0.0167 | 0.350 |
| 163 | 40.29 | 0.3551 | 0.4230 | 0.6236 | 0.0103 | 0.367 |
| 164 | 40.29 | 0.3600 | 0.4283 | 0.6308 | 0.0057 | 0.367 |
| 165 | 40.30 | 0.3562 | 0.4236 | 0.6237 | 0.0039 | 0.372 |
| 166 | 40.30 | 0.3578 | 0.4247 | 0.6246 | 0.0006 | 0.374 |
| 167 | 40.30 | 0.3643 | 0.4343 | 0.6405 | 0.0004 | 0.366 |
| 168 | 40.30 | 0.3488 | 0.4136 | 0.6079 | 0.0000 | 0.385 |
| 169 | 40.31 | 0.3431 | 0.4072 | 0.5988 | 0.0000 | 0.391 |
| 170 | 40.31 | 0.3553 | 0.4229 | 0.6230 | 0.0000 | 0.376 |
| 171 | 40.31 | 0.3466 | 0.4117 | 0.6057 | 0.0000 | 0.387 |
| 172 | 40.31 | 0.3559 | 0.4232 | 0.6231 | 0.0001 | 0.376 |
| 173 | 40.31 | 0.3528 | 0.4186 | 0.6155 | 0.0001 | 0.380 |
| 174 | 40.32 | 0.3523 | 0.4186 | 0.6160 | 0.0002 | 0.380 |
| 175 | 40.32 | 0.3560 | 0.4232 | 0.6229 | 0.0003 | 0.376 |
| 176 | 40.32 | 0.3516 | 0.4185 | 0.6164 | 0.0003 | 0.380 |
| 177 | 41.29 | 0.2989 | 0.4248 | 0.6802 | 0.4170 | 0.189 |
| 178 | 41.29 | 0.3106 | 0.4388 | 0.7007 | 0.5719 | 0.157 |
| 179 | 41.29 | 0.3053 | 0.4348 | 0.6967 | 0.9269 | 0.117 |
| 180 | 41.30 | 0.3068 | 0.4405 | 0.7083 | 0.7448 | 0.134 |
| 181 | 41.30 | 0.3516 | 0.5225 | 0.8524 | 0.5760 | 0.145 |
| 182 | 41.30 | 0.3627 | 0.5447 | 0.8925 | 0.4585 | 0.159 |
| 183 | 41.31 | 0.5181 | 0.8256 | 1.3836 | 0.4008 | 0.130 |
| 184 | 41.31 | 0.4333 | 0.6646 | 1.0977 | 0.3926 | 0.151 |
| 185 | 41.34 | 0.3687 | 0.5411 | 0.8789 | 0.3213 | 0.185 |
| 186 | 41.35 | 0.3737 | 0.5486 | 0.8913 | 0.3176 | 0.184 |
| 187 | 41.35 | 0.3740 | 0.5488 | 0.8914 | 0.3160 | 0.184 |
| 188 | 41.35 | 0.3683 | 0.5406 | 0.8783 | 0.3138 | 0.186 |
| 189 | 41.35 | 0.3709 | 0.5449 | 0.8856 | 0.3205 | 0.184 |
| 190 | 41.36 | 0.3698 | 0.5429 | 0.8821 | 0.3088 | 0.187 |
| 191 | 41.36 | 0.3719 | 0.5473 | 0.8900 | 0.3057 | 0.187 |
| 192 | 41.37 | 0.3717 | 0.5457 | 0.8865 | 0.3071 | 0.187 |

Over the whole mesh at 300 K, with the branches numbered by frequency and the means weighted by heat capacity:

| Branch | Mean THz | Heat capacity (kJ/(m³ K)) | Mean speed (km/s) | Mean width (THz) | Particle conductivity (mW/(m K)) |
| --- | --- | --- | --- | --- | --- |
| 1 | 2.05 | 12.9 | 1.792 | 0.0110 | 291.7 |
| 2 | 2.06 | 12.9 | 1.765 | 0.0116 | 261.6 |
| 3 | 2.01 | 13.4 | 1.726 | 0.0120 | 276.1 |
| 4 | 1.99 | 13.6 | 1.672 | 0.0123 | 249.7 |
| 5 | 2.43 | 17.8 | 1.310 | 0.0112 | 762.5 |
| 6 | 2.44 | 17.8 | 1.250 | 0.0112 | 179.6 |
| 7 | 2.45 | 17.8 | 1.230 | 0.0112 | 175.0 |
| 8 | 2.47 | 17.8 | 1.216 | 0.0112 | 168.2 |
| 9 | 2.65 | 17.8 | 1.159 | 0.0115 | 144.2 |
| 10 | 2.66 | 17.8 | 1.037 | 0.0108 | 242.9 |
| 11 | 2.66 | 17.8 | 1.077 | 0.0112 | 136.8 |
| 12 | 2.67 | 17.8 | 1.031 | 0.0115 | 116.7 |
| 13 | 2.79 | 17.7 | 1.105 | 0.0094 | 167.6 |
| 14 | 2.79 | 17.7 | 1.059 | 0.0093 | 155.1 |
| 15 | 2.80 | 17.7 | 0.998 | 0.0092 | 146.7 |
| 16 | 2.80 | 17.7 | 0.936 | 0.0091 | 134.7 |
| 17 | 2.95 | 17.7 | 1.082 | 0.0105 | 143.6 |
| 18 | 2.96 | 17.7 | 1.122 | 0.0107 | 152.2 |
| 19 | 2.96 | 17.7 | 1.142 | 0.0109 | 156.0 |
| 20 | 2.97 | 17.7 | 1.094 | 0.0107 | 146.4 |
| 21 | 3.14 | 17.7 | 1.285 | 0.0172 | 96.9 |
| 22 | 3.14 | 17.7 | 1.284 | 0.0171 | 97.6 |
| 23 | 3.15 | 17.7 | 1.287 | 0.0170 | 98.7 |
| 24 | 3.15 | 17.7 | 1.289 | 0.0168 | 99.6 |
| 25 | 3.34 | 17.6 | 1.281 | 0.0124 | 191.3 |
| 26 | 3.35 | 17.6 | 1.293 | 0.0123 | 194.1 |
| 27 | 3.36 | 17.6 | 1.298 | 0.0123 | 193.9 |
| 28 | 3.37 | 17.6 | 1.292 | 0.0123 | 187.1 |
| 29 | 3.63 | 17.5 | 1.504 | 0.0130 | 437.4 |
| 30 | 3.63 | 17.5 | 1.511 | 0.0130 | 453.0 |
| 31 | 3.64 | 17.5 | 1.504 | 0.0130 | 460.2 |
| 32 | 3.64 | 17.5 | 1.486 | 0.0129 | 469.5 |
| 33 | 4.09 | 17.4 | 1.788 | 0.0216 | 231.6 |
| 34 | 4.10 | 17.4 | 1.788 | 0.0215 | 233.3 |
| 35 | 4.10 | 17.4 | 1.785 | 0.0226 | 231.0 |
| 36 | 4.11 | 17.4 | 1.768 | 0.0234 | 228.6 |
| 37 | 4.33 | 17.3 | 1.480 | 0.0334 | 252.0 |
| 38 | 4.34 | 17.3 | 1.488 | 0.0323 | 257.7 |
| 39 | 4.35 | 17.3 | 1.499 | 0.0315 | 260.7 |
| 40 | 4.36 | 17.3 | 1.648 | 0.0342 | 263.8 |
| 41 | 4.51 | 17.3 | 1.408 | 0.0325 | 146.8 |
| 42 | 4.51 | 17.3 | 1.553 | 0.0304 | 153.2 |
| 43 | 4.52 | 17.3 | 1.553 | 0.0306 | 150.5 |
| 44 | 4.53 | 17.3 | 1.546 | 0.0307 | 148.1 |
| 45 | 4.70 | 17.2 | 0.644 | 0.0363 | 21.1 |
| 46 | 4.70 | 17.2 | 0.678 | 0.0357 | 22.7 |
| 47 | 4.71 | 17.2 | 0.701 | 0.0355 | 23.9 |
| 48 | 4.72 | 17.2 | 1.012 | 0.0356 | 32.5 |
| 49 | 5.03 | 17.1 | 0.308 | 0.0526 | 3.0 |
| 50 | 5.03 | 17.1 | 0.593 | 0.0484 | 14.6 |
| 51 | 5.04 | 17.1 | 0.582 | 0.0478 | 15.0 |
| 52 | 5.05 | 17.1 | 0.589 | 0.0471 | 15.6 |
| 53 | 5.12 | 17.1 | 0.532 | 0.0491 | 12.9 |
| 54 | 5.13 | 17.1 | 0.493 | 0.0420 | 12.8 |
| 55 | 5.13 | 17.1 | 0.483 | 0.0419 | 13.1 |
| 56 | 5.15 | 17.1 | 0.480 | 0.0449 | 13.0 |
| 57 | 5.56 | 16.9 | 0.428 | 0.0504 | 9.1 |
| 58 | 5.57 | 16.9 | 0.409 | 0.0524 | 8.8 |
| 59 | 5.58 | 16.9 | 0.384 | 0.0511 | 8.4 |
| 60 | 5.59 | 16.9 | 0.386 | 0.0523 | 8.0 |
| 61 | 5.72 | 16.8 | 0.399 | 0.0654 | 7.3 |
| 62 | 5.73 | 16.8 | 0.390 | 0.0604 | 7.0 |
| 63 | 5.73 | 16.8 | 0.374 | 0.0555 | 6.7 |
| 64 | 5.76 | 16.8 | 0.376 | 0.0625 | 6.8 |
| 65 | 6.88 | 16.3 | 0.392 | 0.1092 | 1.7 |
| 66 | 6.89 | 16.3 | 0.390 | 0.0970 | 2.0 |
| 67 | 6.90 | 16.3 | 0.376 | 0.1200 | 1.7 |
| 68 | 6.92 | 16.3 | 0.345 | 0.1013 | 1.6 |
| 69 | 7.47 | 16.0 | 0.666 | 0.1706 | 4.3 |
| 70 | 7.48 | 16.0 | 0.689 | 0.1257 | 4.3 |
| 71 | 7.48 | 16.0 | 0.689 | 0.1486 | 4.3 |
| 72 | 7.50 | 16.0 | 0.670 | 0.1265 | 4.2 |
| 73 | 9.65 | 14.7 | 5.383 | 0.4845 | 60.8 |
| 74 | 9.66 | 14.6 | 5.375 | 0.9705 | 59.7 |
| 75 | 9.67 | 14.6 | 5.347 | 0.5046 | 58.8 |
| 76 | 9.69 | 14.6 | 5.364 | 0.5429 | 58.8 |
| 77 | 11.97 | 13.2 | 5.184 | 0.7129 | 31.0 |
| 78 | 11.98 | 13.2 | 5.196 | 0.7117 | 31.1 |
| 79 | 11.99 | 13.2 | 5.183 | 0.6959 | 31.6 |
| 80 | 12.01 | 13.2 | 5.168 | 0.6948 | 31.4 |
| 81 | 17.92 | 9.4 | 2.918 | 0.3939 | 11.5 |
| 82 | 17.93 | 9.4 | 2.926 | 0.3941 | 11.5 |
| 83 | 17.95 | 9.4 | 2.960 | 0.3888 | 11.8 |
| 84 | 17.96 | 9.4 | 2.968 | 0.3834 | 11.9 |
| 85 | 18.18 | 9.3 | 2.502 | 0.3016 | 11.7 |
| 86 | 18.19 | 9.3 | 2.499 | 0.3150 | 11.6 |
| 87 | 18.21 | 9.3 | 2.529 | 0.3099 | 12.2 |
| 88 | 18.22 | 9.2 | 2.546 | 0.3117 | 12.4 |
| 89 | 20.76 | 7.7 | 0.390 | 1.3720 | 0.1 |
| 90 | 20.77 | 7.7 | 0.402 | 1.3913 | 0.1 |
| 91 | 20.77 | 7.7 | 0.391 | 1.3811 | 0.1 |
| 92 | 20.78 | 7.7 | 0.400 | 1.3908 | 0.1 |
| 93 | 22.50 | 6.7 | 1.171 | 1.5380 | 0.8 |
| 94 | 22.51 | 6.7 | 1.159 | 1.5454 | 0.8 |
| 95 | 22.52 | 6.7 | 1.159 | 1.5509 | 0.8 |
| 96 | 22.53 | 6.7 | 1.154 | 1.5724 | 0.7 |
| 97 | 23.34 | 6.3 | 1.686 | 1.6179 | 1.3 |
| 98 | 23.35 | 6.3 | 1.685 | 1.6166 | 1.3 |
| 99 | 23.36 | 6.3 | 1.688 | 1.6183 | 1.3 |
| 100 | 23.37 | 6.3 | 1.686 | 1.6196 | 1.3 |
| 101 | 24.79 | 5.6 | 1.155 | 1.8332 | 0.5 |
| 102 | 24.79 | 5.6 | 1.147 | 1.8475 | 0.5 |
| 103 | 24.80 | 5.6 | 1.153 | 1.8529 | 0.5 |
| 104 | 24.81 | 5.6 | 1.152 | 1.8556 | 0.5 |
| 105 | 25.24 | 5.4 | 1.247 | 1.8151 | 0.7 |
| 106 | 25.25 | 5.4 | 1.243 | 1.8045 | 0.7 |
| 107 | 25.26 | 5.4 | 1.249 | 1.7970 | 0.7 |
| 108 | 25.26 | 5.4 | 1.239 | 1.7787 | 0.7 |
| 109 | 25.56 | 5.2 | 1.085 | 1.5940 | 0.4 |
| 110 | 25.57 | 5.2 | 1.074 | 1.5885 | 0.4 |
| 111 | 25.58 | 5.2 | 1.059 | 1.5826 | 0.3 |
| 112 | 25.59 | 5.2 | 1.047 | 1.5676 | 0.3 |
| 113 | 26.92 | 4.6 | 1.472 | 1.2087 | 0.6 |
| 114 | 26.93 | 4.6 | 1.472 | 1.2108 | 0.6 |
| 115 | 26.94 | 4.6 | 1.470 | 1.1987 | 0.6 |
| 116 | 26.94 | 4.6 | 1.468 | 1.2011 | 0.6 |
| 117 | 27.31 | 4.5 | 1.170 | 1.2386 | 0.4 |
| 118 | 27.32 | 4.5 | 1.173 | 1.2450 | 0.4 |
| 119 | 27.33 | 4.5 | 1.175 | 1.2490 | 0.4 |
| 120 | 27.33 | 4.5 | 1.171 | 1.2591 | 0.4 |
| 121 | 27.53 | 4.4 | 1.222 | 1.4079 | 0.3 |
| 122 | 27.53 | 4.4 | 1.240 | 1.3941 | 0.4 |
| 123 | 27.54 | 4.4 | 1.225 | 1.3848 | 0.4 |
| 124 | 27.54 | 4.4 | 1.290 | 1.3649 | 0.4 |
| 125 | 28.39 | 4.0 | 1.203 | 1.4791 | 0.2 |
| 126 | 28.40 | 4.0 | 1.200 | 1.4867 | 0.2 |
| 127 | 28.40 | 4.0 | 1.204 | 1.4956 | 0.2 |
| 128 | 28.41 | 4.0 | 1.214 | 1.4921 | 0.2 |
| 129 | 28.91 | 3.8 | 2.055 | 1.0808 | 1.4 |
| 130 | 28.92 | 3.8 | 2.064 | 1.0856 | 1.4 |
| 131 | 28.93 | 3.8 | 2.058 | 1.0882 | 1.4 |
| 132 | 28.93 | 3.8 | 2.048 | 1.1050 | 1.4 |
| 133 | 29.12 | 3.8 | 2.178 | 1.4143 | 1.3 |
| 134 | 29.13 | 3.8 | 2.174 | 1.4203 | 1.2 |
| 135 | 29.14 | 3.8 | 2.162 | 1.4291 | 1.2 |
| 136 | 29.15 | 3.8 | 2.156 | 1.4364 | 1.2 |
| 137 | 31.99 | 2.9 | 0.525 | 2.3543 | 0.0 |
| 138 | 32.01 | 2.9 | 0.593 | 2.3152 | 0.1 |
| 139 | 32.03 | 2.9 | 0.533 | 2.2827 | 0.0 |
| 140 | 32.05 | 2.8 | 0.500 | 2.2601 | 0.0 |
| 141 | 33.35 | 2.5 | 0.788 | 1.5097 | 0.1 |
| 142 | 33.35 | 2.5 | 0.782 | 1.5206 | 0.1 |
| 143 | 33.36 | 2.5 | 0.788 | 1.5104 | 0.1 |
| 144 | 33.37 | 2.5 | 0.776 | 1.5031 | 0.1 |
| 145 | 34.75 | 2.2 | 0.566 | 1.7503 | 0.0 |
| 146 | 34.77 | 2.2 | 0.614 | 1.7760 | 0.0 |
| 147 | 34.78 | 2.2 | 0.629 | 1.8287 | 0.0 |
| 148 | 34.79 | 2.2 | 0.643 | 1.8623 | 0.0 |
| 149 | 35.43 | 2.0 | 0.512 | 2.2817 | 0.0 |
| 150 | 35.43 | 2.0 | 0.517 | 2.2121 | 0.0 |
| 151 | 35.44 | 2.0 | 0.524 | 2.2081 | 0.0 |
| 152 | 35.45 | 2.0 | 0.522 | 2.0736 | 0.0 |
| 153 | 37.52 | 1.6 | 0.456 | 1.8339 | 0.0 |
| 154 | 37.52 | 1.6 | 0.469 | 1.8258 | 0.0 |
| 155 | 37.53 | 1.6 | 0.470 | 1.8356 | 0.0 |
| 156 | 37.53 | 1.6 | 0.471 | 1.7869 | 0.0 |
| 157 | 38.22 | 1.5 | 0.473 | 1.6456 | 0.0 |
| 158 | 38.22 | 1.5 | 0.472 | 1.6247 | 0.0 |
| 159 | 38.23 | 1.5 | 0.475 | 1.6017 | 0.0 |
| 160 | 38.23 | 1.5 | 0.472 | 1.5974 | 0.0 |
| 161 | 40.08 | 1.2 | 0.255 | 1.0226 | 0.0 |
| 162 | 40.08 | 1.2 | 0.253 | 1.0494 | 0.0 |
| 163 | 40.08 | 1.2 | 0.255 | 1.0173 | 0.0 |
| 164 | 40.09 | 1.2 | 0.259 | 0.9906 | 0.0 |
| 165 | 40.09 | 1.2 | 0.255 | 0.9558 | 0.0 |
| 166 | 40.09 | 1.2 | 0.260 | 0.9124 | 0.0 |
| 167 | 40.10 | 1.2 | 0.262 | 0.9975 | 0.0 |
| 168 | 40.11 | 1.2 | 0.256 | 0.9861 | 0.0 |
| 169 | 41.20 | 1.1 | 0.346 | 0.7231 | 0.0 |
| 170 | 41.21 | 1.1 | 0.342 | 0.6669 | 0.0 |
| 171 | 41.21 | 1.1 | 0.340 | 0.6628 | 0.0 |
| 172 | 41.21 | 1.1 | 0.348 | 0.7006 | 0.0 |
| 173 | 41.28 | 1.1 | 0.275 | 0.6432 | 0.0 |
| 174 | 41.28 | 1.1 | 0.258 | 0.6439 | 0.0 |
| 175 | 41.29 | 1.1 | 0.252 | 0.6545 | 0.0 |
| 176 | 41.29 | 1.1 | 0.243 | 0.6888 | 0.0 |
| 177 | 41.55 | 1.0 | 0.266 | 0.8549 | 0.0 |
| 178 | 41.56 | 1.0 | 0.374 | 0.8534 | 0.0 |
| 179 | 41.56 | 1.0 | 0.442 | 0.8234 | 0.0 |
| 180 | 41.57 | 1.0 | 0.488 | 0.8233 | 0.1 |
| 181 | 41.63 | 1.0 | 0.494 | 0.8539 | 0.0 |
| 182 | 41.64 | 1.0 | 0.483 | 0.8225 | 0.0 |
| 183 | 41.64 | 1.0 | 0.483 | 0.8858 | 0.0 |
| 184 | 41.65 | 1.0 | 0.480 | 0.6855 | 0.1 |
| 185 | 42.74 | 0.9 | 0.680 | 0.5490 | 0.1 |
| 186 | 42.74 | 0.9 | 0.684 | 0.5682 | 0.1 |
| 187 | 42.75 | 0.9 | 0.680 | 0.5815 | 0.1 |
| 188 | 42.75 | 0.9 | 0.682 | 0.6025 | 0.1 |
| 189 | 42.97 | 0.9 | 0.848 | 0.5201 | 0.2 |
| 190 | 42.98 | 0.9 | 0.848 | 0.5282 | 0.2 |
| 191 | 42.98 | 0.9 | 0.845 | 0.5197 | 0.2 |
| 192 | 42.98 | 0.9 | 0.846 | 0.5196 | 0.2 |

The heat capacity comes to 1.74 MJ/(m³ K), and the last column to 10.5 W/(m K). The mean mode moves at 1.39 km/s and has a width of 0.37 THz, against a mean spacing between branches of 43.37/192 = 0.23 THz. Weighted by the particle conductivity, the median speed is 2.28 km/s, the median lifetime 15 ps and the median mean free path 35 nm.

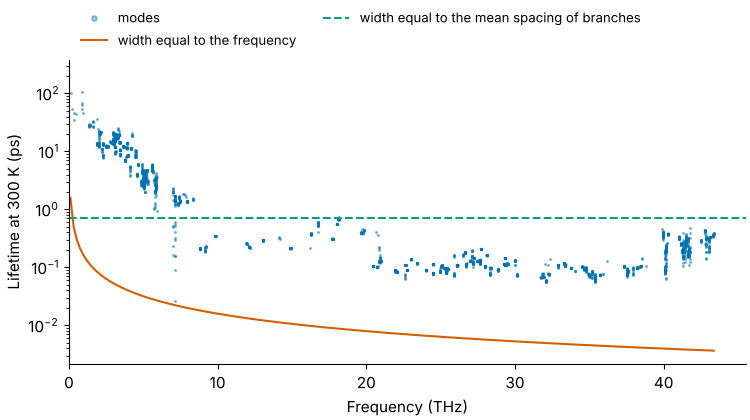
The lifetimes at 300 K of 2,500 modes of S6, picked at random from the mesh's distinct wave vectors. Modes below the dashed line overlap their neighbours, as do some above it where branches crowd. Below the solid line a mode would hardly oscillate, and none of those drawn lies there.

#### The conductivity

Conductivities are in W/(m K). x, y and z are the Cartesian axes in which the conventional cell's unit vectors are a = (−0.500, −0.866, 0.000), b = (−1.000, 0.000, 0.000), c = (−0.028, 0.016, −0.999).

| T (K) | xx | yy | zz | yz | xz | xy | Mean as particles | Mean between branches | Mean in total | Width ÷ frequency, capped at 100%, mean by heat capacity |
| --- | --- | --- | --- | --- | --- | --- | --- | --- | --- | --- |
| 50 | 138.501 | 139.848 | 16.900 | −0.969 | 0.142 | −0.631 | 98.386 | 0.031 | 98.416 | 0.0% |
| 100 | 68.746 | 69.052 | 8.170 | −0.456 | 0.069 | −0.299 | 48.584 | 0.071 | 48.656 | 0.1% |
| 150 | 40.905 | 40.999 | 5.423 | −0.299 | 0.045 | −0.144 | 29.023 | 0.086 | 29.109 | 0.4% |
| 200 | 27.141 | 27.167 | 4.092 | −0.222 | 0.033 | −0.078 | 19.361 | 0.105 | 19.467 | 0.7% |
| 300 | 14.629 | 14.623 | 2.820 | −0.147 | 0.022 | −0.029 | 10.522 | 0.169 | 10.691 | 1.8% |
| 400 | 9.635 | 9.627 | 2.233 | −0.110 | 0.017 | −0.015 | 6.927 | 0.239 | 7.165 | 3.0% |
| 500 | 7.188 | 7.182 | 1.901 | −0.088 | 0.014 | −0.009 | 5.128 | 0.296 | 5.424 | 4.1% |
| 600 | 5.780 | 5.775 | 1.685 | −0.073 | 0.012 | −0.007 | 4.074 | 0.339 | 4.414 | 5.2% |
| 750 | 4.530 | 4.527 | 1.468 | −0.059 | 0.009 | −0.005 | 3.126 | 0.382 | 3.508 | 6.7% |
| 900 | 3.771 | 3.768 | 1.317 | −0.049 | 0.008 | −0.004 | 2.544 | 0.408 | 2.952 | 8.2% |

At 300 K the principal values are 2.82, 14.6 and 14.7, and the terms between branches give 2% of the mean. From 300 to 600 K the mean goes as T to the power −1.28, where particles with a classical heat capacity would give −1. The value at 50 K hangs on few modes, and is the least sure.

With the heat capacity C, the mean conductivity gives the diffusivity κ/C, which sets how fast a change of temperature spreads, and the effusivity √(κC), which sets how much heat a surface takes up.

| T (K) | κ (W/(m K)) | C (MJ/(m³ K)) | Diffusivity (mm²/s) | Effusivity (W √s/(m² K)) |
| --- | --- | --- | --- | --- |
| 100 | 48.7 | 0.931 | 52.3 | 6730 |
| 300 | 10.7 | 1.74 | 6.13 | 4320 |
| 600 | 4.41 | 2.62 | 1.69 | 3400 |

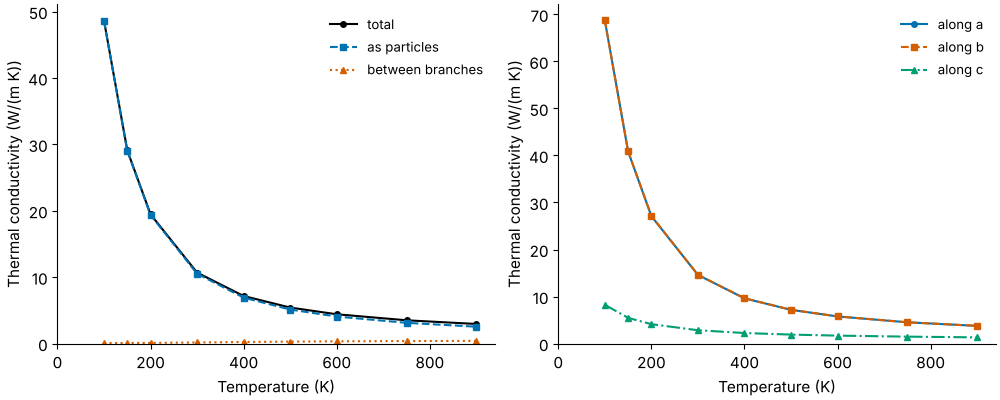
The lattice's thermal conductivity of S6, from the first run (on a mesh, with Lorentzian lines), as the mean over directions with its two parts (left), and in total along the conventional cell's axes (right).

#### Which phonons carry it

| Frequency (THz) | Particle conductivity at 300 K (mW/(m K)) |
| --- | --- |
| 0.00 to 2.17 | 2537.1 |
| 2.17 to 4.34 | 6609.5 |
| 4.34 to 6.50 | 860.1 |
| 6.50 to 8.67 | 24.1 |
| 8.67 to 10.84 | 256.9 |
| 10.84 to 13.01 | 76.3 |
| 13.01 to 15.18 | 29.4 |
| 15.18 to 17.35 | 24.5 |
| 17.35 to 19.51 | 57.4 |
| 19.51 to 21.68 | 13.0 |
| 21.68 to 23.85 | 3.0 |
| 23.85 to 26.02 | 11.3 |
| 26.02 to 28.19 | 14.0 |
| 28.19 to 30.36 | 3.2 |
| 30.36 to 32.52 | 0.1 |
| 32.52 to 34.69 | 0.2 |
| 34.69 to 36.86 | 0.2 |
| 36.86 to 39.03 | 0.1 |
| 39.03 to 41.20 | 0.1 |
| 41.20 to 43.37 | 1.4 |

| Mean free path up to (nm) | Share of the particle conductivity |
| --- | --- |
| 0.48 | 0.2% |
| 0.96 | 0.7% |
| 1.9 | 2.6% |
| 3.9 | 5.6% |
| 7.7 | 9.5% |
| 15 | 16.5% |
| 31 | 35.1% |
| 62 | 74.8% |
| 124 | 92.8% |
| 247 | 93.1% |
| 495 | 94.4% |
| 990 | 94.4% |

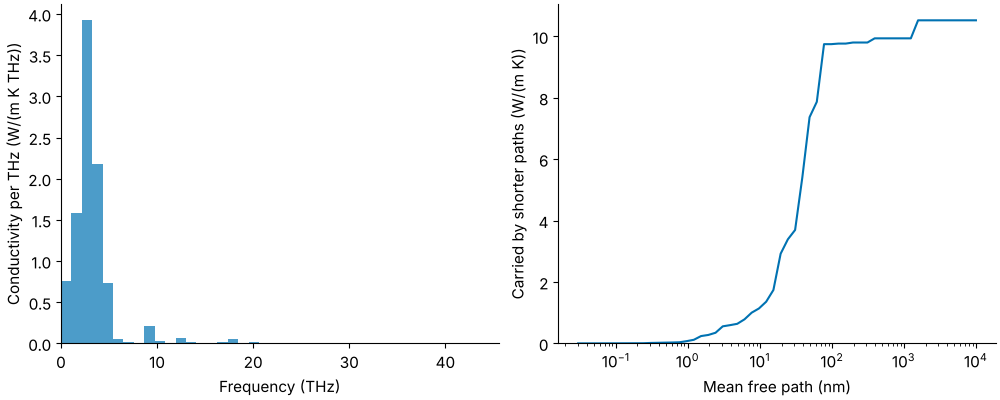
Which phonons of S6 carry the particle part of the conductivity at 300 K, by frequency (left) and accumulated over mean free path (right). Half of it comes from under 3.1 THz, and half from paths shorter than 35 nm.

Walls a distance L apart add a rate of about v/L to each mode. This is the mean conductivity with them, taking the terms between branches as unchanged, beside that of an isotopically pure crystal.

| T (K) | Large crystal | L = 10 nm | L = 30 nm | L = 100 nm | L = 1,000 nm | No isotopes |
| --- | --- | --- | --- | --- | --- | --- |
| 100 | 48.7 | 3.07 | 7.41 | 16.6 | 38.6 | 50.8 |
| 300 | 10.7 | 3.01 | 5.16 | 7.60 | 9.98 | 10.8 |
| 600 | 4.41 | 2.22 | 3.06 | 3.71 | 4.24 | 4.44 |

#### Convergence

At 300 K, as means over directions in W/(m K):

| Run | Wave vectors | Range of the constants (Å) | As particles | Between branches | Total |
| --- | --- | --- | --- | --- | --- |
| Main | 75 | 5.10 | 10.522 | 0.169 | 10.691 |
| Coarser mesh | 49 | 5.10 | 8.790 | 0.261 | 9.050 |
| Coarser mesh and shorter range | 49 | 4.07 | 9.547 | 0.255 | 9.802 |

The runs' differences give an error bar on the mean at 300 K. Where the finer mesh gives more, what a mesh misses is taken to go as its spacing.

| Source | Arithmetic | Change (W/(m K)) |
| --- | --- | --- |
| Mesh, carried on to an endless one | (10.691 − 9.050)/(∛(75/49) − 1) | 10.764 |
| Range of the constants | 9.802 − 9.050 | 0.752 |

The root of the sum of their squares is 10.790 W/(m K).

A finite mesh misses the longest sound waves, and relaxation times treat collisions that keep the crystal momentum as if they resisted the flow. Both tend to make the value too low, and leaving out four-phonon scattering and defects makes it too high.

### The polymorph's values

At 300 K the mean is 11 ± 11 W/(m K). That bar is the mean's alone, and covers the mesh and the range of the third-order constants, but those constants weren't tested against DFT for S6. It doesn't cover the harmonic supercell's size, four-phonon scattering, the shift of frequencies with temperature or defects, which may matter more.

At 300 K S6 conducts 14.6, 14.6 and 2.84 W/(m K) along its conventional axes a, b and c. Half of its particle part comes from mean free paths under 35 nm, and grains of 30 nm would bring the mean down to 5.16 W/(m K).

Along the cell's longest repeat S6 conducts 2.82 W/(m K) at 300 K on the main mesh, and 0.355 on the coarser one. The main mesh is fine along that line and coarse across it, which can overstate the sound waves that run that way. So that value and the anisotropy aren't converged. In S6 a coarser mesh changes the value at 300 K by −15%, so it isn't converged to better than that. With the force constants interpolated between the supercell's own wave vectors, S6 has imaginary modes down to 6.95i THz, which are left out of any sum that meets them. At q = (1/3, −1/3, 0) in the conventional cell's reciprocal axes, interpolation gives 6.95i THz, and a supercell that holds that wave vector gives 6.91i THz. So the structure may distort when cold, and values that hang on the lowest modes are unsure. For Tb in S6 42% of the rms force isn't harmonic at 100 K, so that element's motion is rough from there. No separate long-range electric term is added to the phonons, so the splitting of longitudinal from transverse optical modes is missing at Γ and rough near it. The values are for a perfect crystal, and assume that the phase survives at each temperature.

## Inelastic neutron scattering of polymorph S6

The phonons here are calculated in the learned interatomic potential that was used for the structure search.

A neutron that creates a phonon loses that phonon's energy, so the scattering at each momentum transfer Q maps the spectrum. For one mode of angular frequency ω and eigenvector e, the strength is |Σ b·exp(−Q·U·Q/2)·(Q·e)/√m|²·(n + 1)·ħ/(2ω). Σ runs over the primitive cell's N atoms, b is the natural element's coherent scattering length in pymatgen's table, U the atom's mean square displacement, m its mass and n the mode's occupation. The dynamical matrix is taken at Q with the atoms' positions in its phases, so e already holds the phase factor through which the atoms interfere. S(Q, E) is the sum of the strengths in an energy bin, averaged over the directions of Q, and divided by N and by the bin's width. Modes under 0.1 THz are left out.

### Polymorph S6

The phonons are the learned potential's, from a supercell of 3392 atoms. In each of 40 shells of Q, 0.25 1/Å thick, 100 vectors were drawn at random. The table gives S(Q, E) in thousandths of fm² per meV and atom, averaged over ranges of Q in 1/Å. Empty rows are skipped. Below the optical modes the scattering comes from few of the vectors, and is the least sure. Warming fills the low modes, but its thermal factor also weakens every one-phonon line, so the warm spectrum can lie under the cold one at high energies.

| Energy (meV) | 20 K, Q 0 to 2 | 20 K, Q 2 to 4 | 20 K, Q 4 to 6 | 20 K, Q 6 to 8 | 20 K, Q 8 to 10 | 300 K, Q 2 to 10 |
| --- | --- | --- | --- | --- | --- | --- |
| 0.0 to 2.6 | 0.4 | 5.0 | 16.8 | 13.4 | 27.8 | 120.0 |
| 2.6 to 5.2 | 0.7 | 9.0 | 16.1 | 28.1 | 49.1 | 121.1 |
| 5.2 to 7.8 | 1.0 | 9.5 | 26.2 | 29.9 | 61.7 | 101.0 |
| 7.8 to 10.4 | 2.1 | 17.2 | 47.3 | 69.2 | 112.5 | 149.7 |
| 10.4 to 13.0 | 2.5 | 21.3 | 61.0 | 98.6 | 153.8 | 168.8 |
| 13.0 to 15.5 | 2.2 | 19.7 | 49.3 | 77.9 | 115.3 | 117.1 |
| 15.5 to 18.1 | 1.5 | 13.2 | 29.2 | 54.0 | 76.7 | 66.8 |
| 18.1 to 20.7 | 3.7 | 27.8 | 69.4 | 118.4 | 166.5 | 124.4 |
| 20.7 to 23.3 | 4.4 | 27.2 | 72.7 | 127.2 | 184.4 | 125.7 |
| 23.3 to 25.9 | 4.3 | 20.9 | 53.3 | 95.0 | 146.4 | 88.1 |
| 25.9 to 28.5 | 0.1 | 1.7 | 6.2 | 4.9 | 3.5 | 3.9 |
| 28.5 to 31.1 | 3.1 | 21.6 | 46.5 | 92.7 | 129.0 | 74.1 |
| 31.1 to 33.7 | 0.8 | 6.4 | 15.1 | 28.4 | 41.0 | 21.7 |
| 33.7 to 36.3 | 0.3 | 5.8 | 7.1 | 12.2 | 11.1 | 8.2 |
| 36.3 to 38.9 | 0.2 | 7.4 | 9.1 | 13.6 | 9.2 | 7.8 |
| 38.9 to 41.5 | 0.3 | 5.5 | 9.4 | 6.6 | 7.2 | 5.8 |
| 41.5 to 44.0 | 0.3 | 4.9 | 8.5 | 9.7 | 8.0 | 5.7 |
| 44.0 to 46.6 | 0.3 | 4.9 | 10.0 | 10.3 | 8.0 | 6.1 |
| 46.6 to 49.2 | 0.6 | 7.6 | 10.4 | 12.9 | 12.0 | 7.6 |
| 49.2 to 51.8 | 0.5 | 4.9 | 8.4 | 6.6 | 7.9 | 4.8 |
| 51.8 to 54.4 | 0.4 | 5.5 | 6.9 | 6.6 | 5.8 | 4.3 |
| 54.4 to 57.0 | 0.5 | 4.2 | 8.3 | 7.6 | 7.5 | 4.4 |
| 57.0 to 59.6 | 0.4 | 3.0 | 6.4 | 5.8 | 4.5 | 3.2 |
| 59.6 to 62.2 | 0.2 | 2.5 | 3.9 | 2.6 | 3.4 | 2.0 |
| 62.2 to 64.8 | 0.3 | 2.0 | 2.2 | 5.6 | 3.5 | 2.2 |
| 64.8 to 67.4 | 0.6 | 4.8 | 6.3 | 7.4 | 7.3 | 5.0 |
| 67.4 to 70.0 | 0.6 | 6.9 | 11.2 | 13.9 | 10.2 | 8.7 |
| 70.0 to 72.5 | 0.8 | 7.7 | 15.1 | 16.1 | 14.4 | 10.9 |
| 72.5 to 75.1 | 1.1 | 10.6 | 15.7 | 25.6 | 22.4 | 14.9 |
| 75.1 to 77.7 | 0.7 | 7.3 | 11.2 | 15.5 | 13.2 | 9.3 |
| 77.7 to 80.3 | 0.8 | 5.3 | 10.5 | 10.2 | 11.0 | 7.3 |
| 80.3 to 82.9 | 0.6 | 5.1 | 8.1 | 8.3 | 11.1 | 6.4 |
| 82.9 to 85.5 | 0.9 | 10.9 | 16.3 | 17.3 | 15.9 | 12.7 |
| 85.5 to 88.1 | 1.1 | 21.1 | 29.9 | 37.9 | 29.5 | 25.3 |
| 88.1 to 90.7 | 0.0 | 0.2 | 1.3 | 0.3 | 0.3 | 0.5 |
| 90.7 to 93.3 | 0.5 | 13.4 | 22.4 | 21.5 | 24.5 | 17.9 |
| 93.3 to 95.9 | 0.5 | 17.7 | 35.3 | 35.7 | 36.7 | 27.1 |
| 95.9 to 98.5 | 0.4 | 8.2 | 15.4 | 19.5 | 14.5 | 12.2 |
| 98.5 to 101.0 | 0.4 | 6.0 | 9.7 | 13.2 | 13.2 | 8.9 |
| 101.0 to 103.6 | 0.9 | 12.8 | 22.2 | 27.0 | 24.0 | 18.2 |
| 103.6 to 106.2 | 2.6 | 26.0 | 45.7 | 61.8 | 52.3 | 39.4 |
| 106.2 to 108.8 | 1.7 | 12.0 | 27.9 | 34.9 | 33.1 | 22.6 |
| 108.8 to 111.4 | 1.6 | 10.9 | 17.2 | 24.9 | 17.7 | 15.2 |
| 111.4 to 114.0 | 4.3 | 29.4 | 53.1 | 66.3 | 65.7 | 45.7 |
| 114.0 to 116.6 | 3.5 | 16.7 | 35.5 | 41.5 | 37.4 | 28.0 |
| 116.6 to 119.2 | 2.3 | 6.3 | 17.0 | 16.7 | 16.4 | 11.8 |
| 119.2 to 121.8 | 3.9 | 11.6 | 27.8 | 36.2 | 33.3 | 22.8 |
| 121.8 to 124.4 | 3.1 | 7.4 | 21.7 | 25.1 | 21.1 | 16.0 |
| 124.4 to 127.0 | 1.1 | 2.9 | 5.7 | 8.4 | 5.9 | 4.8 |
| 129.5 to 132.1 | 1.1 | 4.8 | 9.0 | 15.2 | 18.4 | 9.9 |
| 132.1 to 134.7 | 1.5 | 7.9 | 15.2 | 23.3 | 17.0 | 13.5 |
| 134.7 to 137.3 | 0.6 | 4.0 | 9.4 | 15.9 | 9.4 | 8.2 |
| 137.3 to 139.9 | 0.9 | 6.3 | 13.8 | 21.1 | 19.4 | 12.8 |
| 139.9 to 142.5 | 0.2 | 1.3 | 2.7 | 5.9 | 2.6 | 2.6 |
| 142.5 to 145.1 | 1.6 | 11.4 | 21.7 | 31.3 | 29.8 | 20.1 |
| 145.1 to 147.7 | 1.8 | 11.9 | 21.2 | 32.5 | 29.7 | 20.2 |
| 147.7 to 150.3 | 0.5 | 2.9 | 3.9 | 6.1 | 5.7 | 4.0 |
| 152.9 to 155.5 | 1.2 | 8.2 | 21.7 | 24.0 | 26.4 | 16.7 |
| 155.5 to 158.0 | 1.8 | 6.5 | 18.7 | 21.3 | 19.5 | 13.8 |
| 158.0 to 160.6 | 1.6 | 5.8 | 12.0 | 14.1 | 18.2 | 10.4 |
| 163.2 to 165.8 | 2.2 | 9.2 | 24.2 | 25.2 | 25.6 | 17.6 |
| 165.8 to 168.4 | 1.9 | 13.6 | 28.6 | 34.8 | 32.3 | 22.9 |
| 168.4 to 171.0 | 3.2 | 16.3 | 36.7 | 43.0 | 41.6 | 26.3 |
| 171.0 to 173.6 | 5.7 | 23.7 | 56.2 | 70.6 | 67.4 | 44.5 |
| 173.6 to 176.2 | 0.5 | 1.7 | 3.5 | 5.9 | 4.7 | 3.0 |
| 176.2 to 178.8 | 4.0 | 13.3 | 29.2 | 40.0 | 38.3 | 22.9 |
| 178.8 to 181.4 | 0.8 | 2.1 | 5.2 | 6.2 | 7.2 | 4.0 |

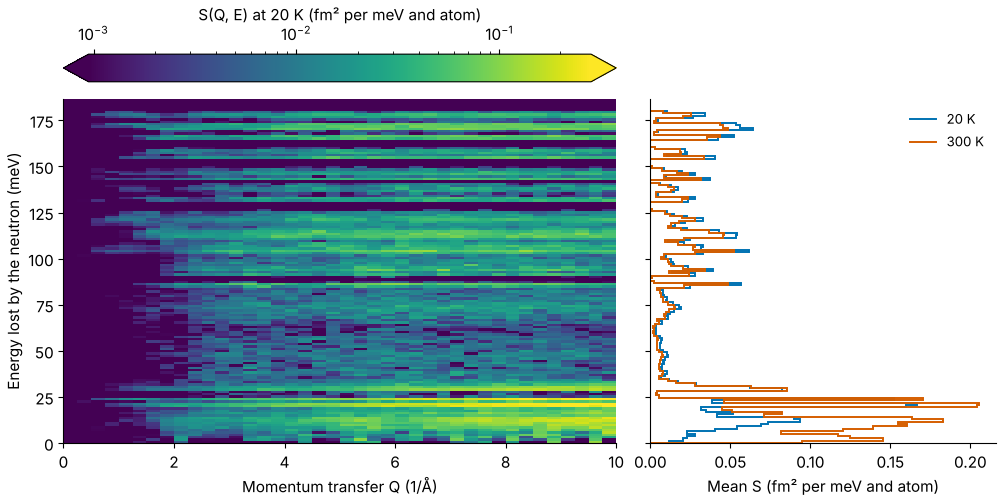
The coherent one-phonon scattering by a powder of S6 at 20 K (left, on a logarithmic scale), and its mean over Q from 2 to 10 1/Å at two temperatures (right). The speckle comes from sampling 100 vectors in each shell of Q.

These are the peaks of the mean spectrum at 20 K. A peak is a bin, 1.30 meV wide, that stands over three combined standard errors above the dip between it and any higher one. The search starts after the first bin that lies wholly above 0.1 THz, and at most the ten highest are listed.

| Energy (meV) | THz | S (fm² per meV and atom) | Standard error of S over ten batches of directions |
| --- | --- | --- | --- |
| 12.3 | 2.98 | 0.0937 | ±0.0024 |
| 16.2 | 3.92 | 0.0518 | ±0.0015 |
| 21.4 | 5.17 | 0.1669 | ±0.0038 |
| 24.0 | 5.79 | 0.1525 | ±0.0033 |
| 29.1 | 7.05 | 0.0826 | ±0.0030 |
| 86.1 | 20.83 | 0.0567 | ±0.0025 |
| 104.3 | 25.22 | 0.0615 | ±0.0022 |
| 113.4 | 27.41 | 0.0538 | ±0.0008 |
| 166.5 | 40.25 | 0.0522 | ±0.0016 |
| 170.4 | 41.19 | 0.0638 | ±0.0015 |

### Limits

As a test, six supercells were drawn from the harmonic phonons' own distribution of displacements, with zero-point motion. This is the rms force that the harmonic constants miss in them, as a share of the whole, at the first of 100, 300 and 600 K where it passes 40%. The test's supercell is smaller than the phonons', and has harmonic constants of its own. A large share need not shift an element's mean frequency much.

| T (K) | All atoms of S6 | H | Cl | Tb |
| --- | --- | --- | --- | --- |
| 100 | 32% | 27% | 18% | 42% |

The bars cover the sampling alone. Incoherent scattering, absorption, scattering by several phonons and the modes' widths are left out, as is which Q and E an instrument can reach. With the force constants interpolated between the supercell's own wave vectors, S6 has imaginary modes down to 6.95i THz, which are left out of any sum that meets them. At q = (1/3, −1/3, 0) in the conventional cell's reciprocal axes, interpolation gives 6.95i THz, and a supercell that holds that wave vector gives 6.91i THz. So the structure may distort when cold, and values that hang on the lowest modes are unsure. For Tb in S6 42% of the rms force isn't harmonic at 100 K, so that element's motion is rough from there. No separate long-range electric term is added to the phonons, so the splitting of longitudinal from transverse optical modes is missing at Γ and rough near it. Ordinary hydrogen scatters mostly incoherently, so a measured spectrum would follow its own motion instead.

## Powder patterns and thermal motion of polymorph S6

DFT here is VASP in r²SCAN+rVV10.

The phonons here are calculated in the learned interatomic potential that was used for the structure search.

A powder pattern is how a laboratory would recognise the phase. The lines' places follow from the cell by Bragg's law, λ = 2d sin θ, and their strengths from the structure factor F = Σ f·exp(−2π² g·U·g)·exp(2πi g·r), summed over the atoms. Here g is the reciprocal vector of length 1/d, r an atom's place, U its tensor of mean square displacements, and f its scattering strength. For X-rays f starts at the atomic number and falls with sin θ/λ, and for neutrons it's a fixed length, which doesn't grow with the atomic number. Both come from standard tables for neutral, natural atoms. The wavelength is set to λ = 1.5406 Å (copper Kα₁) throughout.

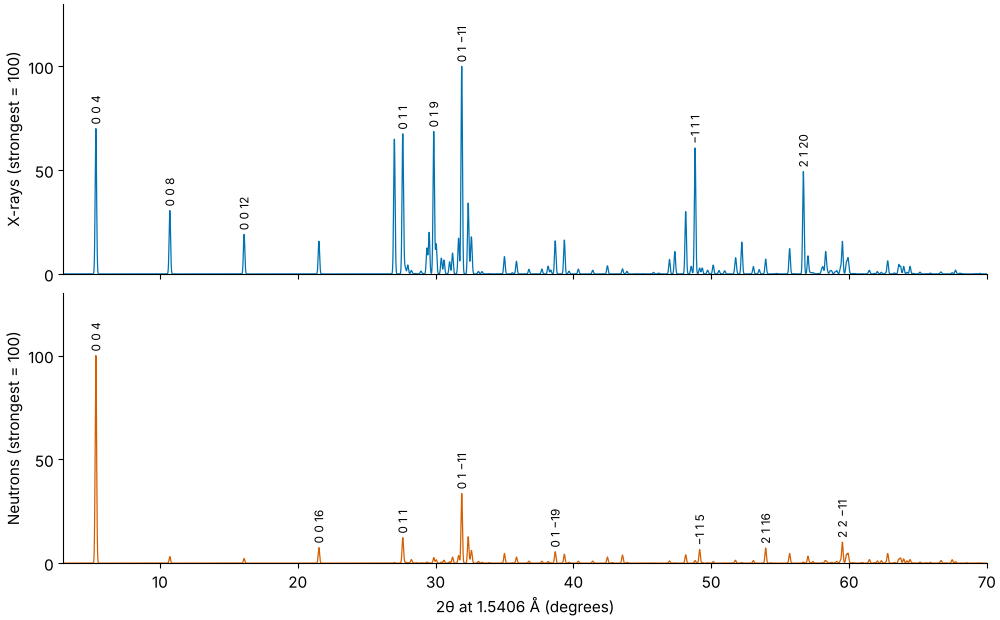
The calculated powder pattern of S6, for X-rays (top) and neutrons (bottom). Lines are given a full width of 0.12°, and some strong peaks are labelled, in the conventional cell of S6, by the reflection that adds the most at their top.

### Polymorph S6

DFT's static cell, in P1, has a = 3.693, b = 3.693 and c = 65.491 Å, with α = 88.4°, β = 90.0° and γ = 60.0°. The thermal strain comes from the learned potential's phonons in twelve strained cells. To first order it is the elastic compliance times Σ E·γ/V, where E is a mode's energy with its zero-point part, γ its Grüneisen tensor and V the volume. At 300 K that gives 0.92%, 0.92% and 0.78% along a, b and c. The cell then has a = 3.727, b = 3.727 and c = 66.000 Å, with α = 88.4°, β = 90.0° and γ = 60.0°, which is 2.6% larger in volume. The fractional coordinates are left as DFT's.

#### Thermal motion

An atom of mass m has U = Σ E·e·e*/(m·ω²), averaged over the mesh's wave vectors and summed over the branches, where E is a mode's energy with its zero-point part and e the atom's part of its eigenvector. These come from the learned potential's harmonic phonons, on a mesh of 18×18×2. A finite mesh misses a little of the longest waves' motion. At 300 K the distinct sites have the following, in Å², with B = 8π²U for the mean.

| Element and Wyckoff letter | x | y | z | Least U | Middle | Greatest | Mean U | B |
| --- | --- | --- | --- | --- | --- | --- | --- | --- |
| H a | 0.7963 | 0.2853 | 0.9409 | 0.0186 | 0.0224 | 0.0226 | 0.0212 | 1.67 |
| H a | 0.7463 | 0.3787 | 0.7915 | 0.0184 | 0.0248 | 0.0250 | 0.0227 | 1.80 |
| H a | 0.4594 | 0.9593 | 0.9296 | 0.0154 | 0.0155 | 0.0394 | 0.0234 | 1.85 |
| H a | 0.4226 | 0.0262 | 0.8212 | 0.0154 | 0.0155 | 0.0394 | 0.0234 | 1.85 |
| H a | 0.7362 | 0.3994 | 0.7597 | 0.0182 | 0.0256 | 0.0258 | 0.0232 | 1.83 |
| H a | 0.1355 | 0.6069 | 0.9593 | 0.0184 | 0.0248 | 0.0250 | 0.0227 | 1.80 |
| H a | 0.4076 | 0.0562 | 0.7747 | 0.0147 | 0.0149 | 0.0775 | 0.0357 | 2.82 |
| H a | 0.1458 | 0.5866 | 0.9911 | 0.0182 | 0.0257 | 0.0259 | 0.0233 | 1.84 |
| H a | 0.4741 | 0.9296 | 0.9761 | 0.0147 | 0.0148 | 0.0781 | 0.0359 | 2.83 |
| H a | 0.0856 | 0.7002 | 0.8099 | 0.0187 | 0.0224 | 0.0226 | 0.0212 | 1.68 |
| H a | 0.0533 | 0.7662 | 0.7091 | 0.0184 | 0.0248 | 0.0250 | 0.0227 | 1.79 |
| H a | 0.6632 | 0.5553 | 0.5413 | 0.0184 | 0.0248 | 0.0250 | 0.0227 | 1.80 |
| H a | 0.3770 | 0.1196 | 0.6793 | 0.0154 | 0.0155 | 0.0394 | 0.0234 | 1.85 |
| H a | 0.3398 | 0.2017 | 0.5710 | 0.0154 | 0.0155 | 0.0394 | 0.0234 | 1.85 |
| H a | 0.6528 | 0.5769 | 0.5095 | 0.0182 | 0.0257 | 0.0259 | 0.0233 | 1.84 |
| H a | 0.7141 | 0.4453 | 0.6907 | 0.0187 | 0.0224 | 0.0226 | 0.0212 | 1.67 |
| H a | 0.3244 | 0.2334 | 0.5245 | 0.0147 | 0.0149 | 0.0777 | 0.0357 | 2.82 |
| H a | 0.0635 | 0.7450 | 0.7409 | 0.0182 | 0.0256 | 0.0258 | 0.0232 | 1.83 |
| H a | 0.3921 | 0.0882 | 0.7259 | 0.0147 | 0.0149 | 0.0774 | 0.0356 | 2.81 |
| H a | 0.0027 | 0.8761 | 0.5597 | 0.0187 | 0.0224 | 0.0226 | 0.0212 | 1.68 |
| H a | 0.6305 | 0.6236 | 0.4405 | 0.0187 | 0.0224 | 0.0226 | 0.0212 | 1.68 |
| H a | 0.5835 | 0.7319 | 0.2911 | 0.0184 | 0.0248 | 0.0250 | 0.0227 | 1.80 |
| H a | 0.2935 | 0.2979 | 0.4292 | 0.0154 | 0.0155 | 0.0394 | 0.0234 | 1.85 |
| H a | 0.2594 | 0.3788 | 0.3209 | 0.0154 | 0.0155 | 0.0394 | 0.0234 | 1.85 |
| H a | 0.5734 | 0.7528 | 0.2594 | 0.0182 | 0.0257 | 0.0259 | 0.0233 | 1.84 |
| H a | 0.9696 | 0.9444 | 0.4589 | 0.0184 | 0.0248 | 0.0250 | 0.0227 | 1.80 |
| H a | 0.2449 | 0.4097 | 0.2744 | 0.0147 | 0.0149 | 0.0779 | 0.0358 | 2.83 |
| H a | 0.9799 | 0.9230 | 0.4907 | 0.0182 | 0.0257 | 0.0259 | 0.0233 | 1.84 |
| H a | 0.3083 | 0.2665 | 0.4757 | 0.0147 | 0.0149 | 0.0776 | 0.0357 | 2.82 |
| H a | 0.9224 | 0.0530 | 0.3096 | 0.0186 | 0.0224 | 0.0226 | 0.0212 | 1.67 |
| H a | 0.5507 | 0.7976 | 0.1904 | 0.0186 | 0.0224 | 0.0226 | 0.0212 | 1.67 |
| H a | 0.8293 | 0.2206 | 0.0417 | 0.0183 | 0.0248 | 0.0250 | 0.0227 | 1.79 |
| H a | 0.2136 | 0.4716 | 0.1790 | 0.0153 | 0.0155 | 0.0392 | 0.0233 | 1.84 |
| H a | 0.5059 | 0.8678 | 0.0714 | 0.0153 | 0.0155 | 0.0392 | 0.0233 | 1.84 |
| H a | 0.8188 | 0.2410 | 0.0099 | 0.0182 | 0.0257 | 0.0259 | 0.0233 | 1.84 |
| H a | 0.8903 | 0.1190 | 0.2088 | 0.0183 | 0.0248 | 0.0250 | 0.0227 | 1.79 |
| H a | 0.4904 | 0.8980 | 0.0249 | 0.0147 | 0.0148 | 0.0781 | 0.0359 | 2.83 |
| H a | 0.9007 | 0.0985 | 0.2405 | 0.0182 | 0.0257 | 0.0259 | 0.0233 | 1.84 |
| H a | 0.2292 | 0.4415 | 0.2255 | 0.0147 | 0.0148 | 0.0779 | 0.0358 | 2.83 |
| H a | 0.1688 | 0.5418 | 0.0601 | 0.0186 | 0.0224 | 0.0226 | 0.0212 | 1.67 |
| Cl a | 0.7825 | 0.3130 | 0.8984 | 0.0080 | 0.0106 | 0.0107 | 0.0098 | 0.77 |
| Cl a | 0.0995 | 0.6725 | 0.8524 | 0.0081 | 0.0106 | 0.0108 | 0.0098 | 0.77 |
| Cl a | 0.7001 | 0.4738 | 0.6482 | 0.0081 | 0.0106 | 0.0107 | 0.0098 | 0.77 |
| Cl a | 0.0166 | 0.8476 | 0.6022 | 0.0081 | 0.0106 | 0.0107 | 0.0098 | 0.77 |
| Cl a | 0.6167 | 0.6520 | 0.3981 | 0.0081 | 0.0106 | 0.0107 | 0.0098 | 0.77 |
| Cl a | 0.9362 | 0.0247 | 0.3520 | 0.0080 | 0.0106 | 0.0107 | 0.0098 | 0.77 |
| Cl a | 0.5366 | 0.8252 | 0.1479 | 0.0080 | 0.0105 | 0.0106 | 0.0097 | 0.76 |
| Cl a | 0.1829 | 0.5142 | 0.1025 | 0.0080 | 0.0105 | 0.0106 | 0.0097 | 0.76 |
| Tb a | 0.1247 | 0.6286 | 0.9255 | 0.0045 | 0.0047 | 0.0072 | 0.0055 | 0.43 |
| Tb a | 0.7573 | 0.3569 | 0.8253 | 0.0045 | 0.0047 | 0.0072 | 0.0055 | 0.43 |
| Tb a | 0.0745 | 0.7224 | 0.7755 | 0.0045 | 0.0046 | 0.0062 | 0.0051 | 0.40 |
| Tb a | 0.8072 | 0.2635 | 0.9753 | 0.0045 | 0.0046 | 0.0062 | 0.0051 | 0.40 |
| Tb a | 0.0423 | 0.7889 | 0.6753 | 0.0045 | 0.0047 | 0.0072 | 0.0055 | 0.43 |
| Tb a | 0.6744 | 0.5324 | 0.5751 | 0.0045 | 0.0047 | 0.0072 | 0.0055 | 0.43 |
| Tb a | 0.9914 | 0.8995 | 0.5253 | 0.0045 | 0.0046 | 0.0062 | 0.0051 | 0.40 |
| Tb a | 0.7252 | 0.4221 | 0.7251 | 0.0045 | 0.0046 | 0.0062 | 0.0051 | 0.40 |
| Tb a | 0.9588 | 0.9672 | 0.4251 | 0.0045 | 0.0047 | 0.0072 | 0.0055 | 0.43 |
| Tb a | 0.5940 | 0.7094 | 0.3249 | 0.0045 | 0.0047 | 0.0072 | 0.0055 | 0.43 |
| Tb a | 0.9119 | 0.0758 | 0.2752 | 0.0045 | 0.0046 | 0.0062 | 0.0051 | 0.40 |
| Tb a | 0.6413 | 0.6004 | 0.4749 | 0.0045 | 0.0046 | 0.0062 | 0.0051 | 0.40 |
| Tb a | 0.8789 | 0.1409 | 0.1750 | 0.0045 | 0.0046 | 0.0071 | 0.0054 | 0.43 |
| Tb a | 0.8406 | 0.1985 | 0.0755 | 0.0045 | 0.0046 | 0.0071 | 0.0054 | 0.43 |
| Tb a | 0.1574 | 0.5642 | 0.0257 | 0.0044 | 0.0046 | 0.0062 | 0.0051 | 0.40 |
| Tb a | 0.5623 | 0.7754 | 0.2247 | 0.0044 | 0.0046 | 0.0062 | 0.0051 | 0.40 |

| T (K) | Mean U of H | Mean U of Cl | Mean U of Tb |
| --- | --- | --- | --- |
| 0 | 0.0193 | 0.0029 | 0.0010 |
| 100 | 0.0203 | 0.0041 | 0.0020 |
| 200 | 0.0224 | 0.0068 | 0.0036 |
| 300 | 0.0253 | 0.0098 | 0.0053 |
| 400 | 0.0287 | 0.0128 | 0.0070 |
| 600 | 0.0367 | 0.0190 | 0.0104 |
| 900 | 0.0502 | 0.0283 | 0.0156 |

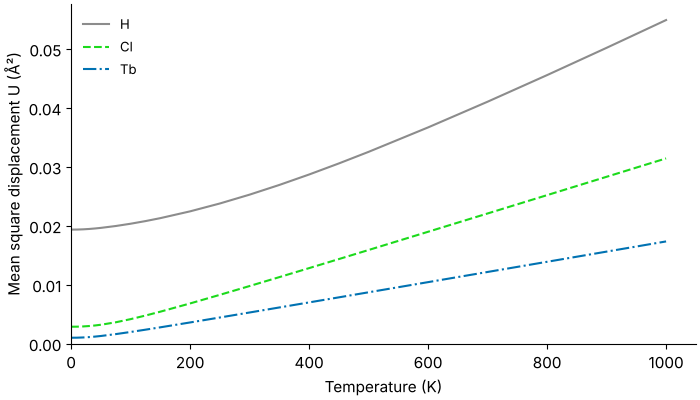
The harmonic mean square displacement along one direction in S6, averaged over directions and over each element's atoms. What remains at 0 K is zero-point motion.

#### The strongest X-ray line, worked through

For 0 0 4, d = 16.4915 Å, so 2θ = 5.35° and sin θ/λ = 0.0303 per Å. Each element's sum is over its atoms in the calculated cell of 64, and holds their phases and thermal factors.

| Element | f (electrons) | Sum, real part | Imaginary part |
| --- | --- | --- | --- |
| H | 0.99 | 17.251 | 0.093 |
| Cl | 16.82 | −6.701 | −0.036 |
| Tb | 64.45 | 3.976 | 0.022 |

Adding f times each sum gives |F| = 160.6 electrons. The line's strength is |F|² times the number of equivalent reflections, 2, times the Lorentz and polarisation factor (1 + cos²2θ)/(sin²θ·cos θ) = 913.7. Neutrons have the same form without the factor 1 + cos²2θ.

#### Lines

From 2θ = 3.1° to 70°, 192 distinct reflections reach 1% of the strongest for X-rays or for neutrons. These are the 150 strongest. Reflections that overlap are listed apart.

| h k l | d (Å) | 2θ (°) | Equivalents | X-ray F (electrons) | X-ray strength (strongest = 100) | Neutron F (fm) | Neutron strength (strongest = 100) |
| --- | --- | --- | --- | --- | --- | --- | --- |
| 0 0 4 | 16.4915 | 5.35 | 2 | 160.6 | 100.0 | 99.3 | 100.0 |
| 0 0 8 | 8.2457 | 10.72 | 2 | 213.1 | 43.6 | 35.2 | 3.1 |
| 0 0 12 | 5.4972 | 16.11 | 2 | 254.6 | 27.2 | 44.4 | 2.2 |
| 0 0 16 | 4.1229 | 21.54 | 2 | 312.2 | 22.5 | 107.9 | 7.5 |
| 0 0 20 | 3.2983 | 27.01 | 2 | 803.9 | 92.8 | 27.3 | 0.3 |
| 0 1 1 | 3.2274 | 27.62 | 2 | 442.4 | 26.8 | 86.6 | 3.0 |
| 1 0 0 | 3.2273 | 27.62 | 2 | 436.0 | 26.0 | 85.8 | 2.9 |
| 1 1 0 | 3.2273 | 27.62 | 2 | 422.3 | 24.4 | 82.9 | 2.7 |
| 0 1 0 | 3.2261 | 27.63 | 2 | 179.9 | 4.4 | 49.3 | 1.0 |
| 1 0 −1 | 3.2260 | 27.63 | 2 | 188.0 | 4.8 | 51.6 | 1.1 |
| 1 1 1 | 3.2260 | 27.63 | 2 | 206.8 | 5.9 | 56.4 | 1.3 |
| 1 0 1 | 3.2209 | 27.67 | 2 | 128.8 | 2.3 | 15.3 | 0.1 |
| 0 1 2 | 3.2209 | 27.67 | 2 | 121.7 | 2.0 | 14.1 | 0.1 |
| 1 1 −1 | 3.2208 | 27.67 | 2 | 136.7 | 2.5 | 16.5 | 0.1 |
| 0 1 3 | 3.2069 | 27.80 | 2 | 97.7 | 1.3 | 2.9 | 0.0 |
| 1 1 −2 | 3.2069 | 27.80 | 2 | 98.3 | 1.3 | 3.4 | 0.0 |
| 1 0 3 | 3.1857 | 27.99 | 2 | 122.7 | 2.0 | 10.5 | 0.0 |
| 1 1 −3 | 3.1856 | 27.99 | 2 | 132.2 | 2.3 | 11.6 | 0.1 |
| 0 1 4 | 3.1856 | 27.99 | 2 | 116.5 | 1.8 | 10.1 | 0.0 |
| 1 0 7 | 3.0383 | 29.37 | 2 | 217.0 | 5.7 | 21.3 | 0.2 |
| 1 1 −7 | 3.0381 | 29.38 | 2 | 238.6 | 6.8 | 23.5 | 0.2 |
| 0 1 8 | 3.0379 | 29.38 | 2 | 208.0 | 5.2 | 20.3 | 0.1 |
| 0 1 −7 | 3.0224 | 29.53 | 2 | 287.3 | 9.8 | 12.7 | 0.1 |
| 1 1 8 | 3.0220 | 29.54 | 2 | 274.8 | 9.0 | 12.2 | 0.1 |
| 1 0 −8 | 3.0219 | 29.54 | 2 | 286.9 | 9.8 | 13.5 | 0.1 |
| 1 0 8 | 2.9890 | 29.87 | 2 | 533.7 | 33.0 | 51.5 | 0.9 |
| 1 1 −8 | 2.9888 | 29.87 | 2 | 516.5 | 30.9 | 49.7 | 0.9 |
| 0 1 9 | 2.9886 | 29.87 | 2 | 542.3 | 34.1 | 52.4 | 0.9 |
| 0 1 −8 | 2.9719 | 30.04 | 2 | 229.1 | 6.0 | 37.3 | 0.5 |
| 1 1 9 | 2.9715 | 30.05 | 2 | 262.5 | 7.9 | 42.6 | 0.6 |
| 1 0 −9 | 2.9714 | 30.05 | 2 | 240.9 | 6.6 | 39.4 | 0.5 |
| 1 0 9 | 2.9363 | 30.42 | 2 | 180.3 | 3.6 | 21.9 | 0.2 |
| 1 1 −9 | 2.9361 | 30.42 | 2 | 190.2 | 4.0 | 23.0 | 0.2 |
| 0 1 10 | 2.9358 | 30.42 | 2 | 170.9 | 3.3 | 20.9 | 0.1 |
| 0 1 −9 | 2.9182 | 30.61 | 2 | 171.9 | 3.3 | 38.1 | 0.5 |
| 1 1 10 | 2.9177 | 30.62 | 2 | 172.5 | 3.3 | 38.5 | 0.5 |
| 1 0 −10 | 2.9176 | 30.62 | 2 | 166.7 | 3.1 | 37.2 | 0.5 |
| 1 0 10 | 2.8807 | 31.02 | 2 | 158.9 | 2.7 | 26.1 | 0.2 |
| 1 1 −10 | 2.8805 | 31.02 | 2 | 163.5 | 2.9 | 26.7 | 0.2 |
| 0 1 11 | 2.8802 | 31.02 | 2 | 164.7 | 2.9 | 27.3 | 0.2 |
| 0 1 −10 | 2.8618 | 31.23 | 2 | 200.8 | 4.2 | 51.6 | 0.8 |
| 1 1 11 | 2.8613 | 31.23 | 2 | 226.1 | 5.4 | 58.4 | 1.1 |
| 1 0 −11 | 2.8612 | 31.24 | 2 | 212.8 | 4.8 | 54.9 | 1.0 |
| 1 0 11 | 2.8230 | 31.67 | 2 | 278.9 | 7.9 | 61.6 | 1.2 |
| 1 1 −11 | 2.8228 | 31.67 | 2 | 303.6 | 9.4 | 67.3 | 1.4 |
| 0 1 12 | 2.8225 | 31.68 | 2 | 266.3 | 7.2 | 58.9 | 1.1 |
| 0 1 −11 | 2.8035 | 31.90 | 2 | 702.3 | 49.6 | 195.8 | 11.7 |
| 1 1 12 | 2.8030 | 31.90 | 2 | 670.9 | 45.3 | 187.2 | 10.7 |
| 1 0 −12 | 2.8029 | 31.90 | 2 | 691.9 | 48.2 | 193.0 | 11.3 |
| 1 0 12 | 2.7637 | 32.37 | 2 | 412.5 | 16.6 | 120.6 | 4.3 |
| 1 1 −12 | 2.7636 | 32.37 | 2 | 396.6 | 15.3 | 116.4 | 4.0 |
| 0 1 13 | 2.7633 | 32.37 | 2 | 415.8 | 16.9 | 122.1 | 4.4 |
| 0 0 24 | 2.7486 | 32.55 | 2 | 307.0 | 9.1 | 77.2 | 1.7 |
| 0 1 −12 | 2.7439 | 32.61 | 2 | 249.7 | 6.0 | 72.1 | 1.5 |
| 1 1 13 | 2.7434 | 32.61 | 2 | 288.3 | 8.0 | 83.1 | 2.0 |
| 1 0 −13 | 2.7433 | 32.62 | 2 | 261.1 | 6.5 | 75.4 | 1.7 |
| 0 1 −15 | 2.5620 | 34.99 | 2 | 222.4 | 4.1 | 79.2 | 1.6 |
| 1 1 16 | 2.5616 | 35.00 | 2 | 214.2 | 3.8 | 76.2 | 1.5 |
| 1 0 −16 | 2.5614 | 35.00 | 2 | 222.8 | 4.1 | 79.2 | 1.6 |
| 0 1 −16 | 2.5018 | 35.87 | 2 | 181.4 | 2.6 | 59.5 | 0.9 |
| 1 1 17 | 2.5013 | 35.87 | 2 | 207.3 | 3.4 | 68.0 | 1.1 |
| 1 0 −17 | 2.5012 | 35.87 | 2 | 190.8 | 2.8 | 62.5 | 1.0 |
| 0 0 28 | 2.3559 | 38.17 | 2 | 281.0 | 5.4 | 60.5 | 0.8 |
| 0 1 −19 | 2.3261 | 38.68 | 2 | 346.8 | 7.9 | 95.0 | 1.9 |
| 1 1 20 | 2.3257 | 38.69 | 2 | 331.2 | 7.2 | 90.6 | 1.8 |
| 1 0 −20 | 2.3256 | 38.69 | 2 | 340.6 | 7.7 | 93.2 | 1.9 |
| 1 0 20 | 2.2884 | 39.34 | 2 | 351.4 | 7.9 | 83.6 | 1.4 |
| 1 1 −20 | 2.2882 | 39.34 | 2 | 340.7 | 7.4 | 81.2 | 1.4 |
| 0 1 21 | 2.2879 | 39.35 | 2 | 358.2 | 8.2 | 85.5 | 1.5 |
| 1 0 23 | 2.1269 | 42.47 | 2 | 185.3 | 1.8 | 73.1 | 1.0 |
| 1 1 −23 | 2.1267 | 42.47 | 2 | 199.4 | 2.1 | 79.0 | 1.1 |
| 0 1 24 | 2.1264 | 42.48 | 2 | 176.7 | 1.7 | 69.8 | 0.9 |
| 1 0 24 | 2.0761 | 43.56 | 2 | 155.4 | 1.2 | 87.9 | 1.3 |
| 0 1 25 | 2.0756 | 43.57 | 2 | 154.4 | 1.2 | 88.2 | 1.3 |
| 0 0 32 | 2.0614 | 43.88 | 2 | 187.8 | 1.8 | 37.1 | 0.2 |
| 1 0 27 | 1.9330 | 46.97 | 2 | 274.6 | 3.2 | 47.2 | 0.3 |
| 1 1 −27 | 1.9329 | 46.97 | 2 | 299.9 | 3.8 | 51.3 | 0.4 |
| 0 1 28 | 1.9326 | 46.98 | 2 | 263.8 | 3.0 | 45.3 | 0.3 |
| 0 1 −27 | 1.9181 | 47.36 | 2 | 356.4 | 5.3 | 16.7 | 0.0 |
| 1 1 28 | 1.9177 | 47.37 | 2 | 341.5 | 4.9 | 15.8 | 0.0 |
| 1 0 −28 | 1.9176 | 47.37 | 2 | 354.0 | 5.3 | 16.2 | 0.0 |
| 1 0 28 | 1.8884 | 48.15 | 2 | 599.7 | 14.5 | 96.9 | 1.4 |
| 1 1 −28 | 1.8883 | 48.15 | 2 | 579.4 | 13.6 | 93.6 | 1.3 |
| 0 1 29 | 1.8880 | 48.16 | 2 | 609.1 | 15.0 | 98.2 | 1.4 |
| 0 1 −28 | 1.8740 | 48.54 | 2 | 196.2 | 1.5 | 4.1 | 0.0 |
| 1 1 29 | 1.8736 | 48.55 | 2 | 226.8 | 2.0 | 4.5 | 0.0 |
| 1 0 −29 | 1.8735 | 48.55 | 2 | 206.4 | 1.7 | 4.4 | 0.0 |
| −1 1 1 | 1.8636 | 48.83 | 2 | 859.3 | 28.9 | 54.1 | 0.4 |
| 1 2 1 | 1.8635 | 48.83 | 2 | 856.5 | 28.7 | 54.0 | 0.4 |
| 2 1 0 | 1.8635 | 48.83 | 2 | 858.7 | 28.8 | 54.1 | 0.4 |
| 1 0 29 | 1.8453 | 49.35 | 2 | 189.2 | 1.4 | 23.4 | 0.1 |
| 1 1 −29 | 1.8452 | 49.35 | 2 | 199.2 | 1.5 | 24.8 | 0.1 |
| 1 0 31 | 1.7635 | 51.80 | 2 | 213.9 | 1.6 | 11.7 | 0.0 |
| 1 1 −31 | 1.7634 | 51.80 | 2 | 231.5 | 1.8 | 13.0 | 0.0 |
| 0 1 32 | 1.7632 | 51.81 | 2 | 204.3 | 1.4 | 11.5 | 0.0 |
| 0 1 −31 | 1.7505 | 52.21 | 2 | 476.7 | 7.6 | 28.8 | 0.1 |
| 1 1 32 | 1.7502 | 52.22 | 2 | 456.2 | 7.0 | 27.6 | 0.1 |
| 1 0 −32 | 1.7501 | 52.23 | 2 | 470.0 | 7.4 | 28.2 | 0.1 |
| 1 0 32 | 1.7247 | 53.05 | 2 | 231.8 | 1.7 | 57.6 | 0.4 |
| 1 1 −32 | 1.7246 | 53.06 | 2 | 221.3 | 1.6 | 56.0 | 0.4 |
| 0 1 33 | 1.7244 | 53.07 | 2 | 232.8 | 1.8 | 58.8 | 0.4 |
| 1 −1 15 | 1.6983 | 53.95 | 2 | 231.6 | 1.7 | 100.6 | 1.2 |
| 1 2 −15 | 1.6983 | 53.95 | 2 | 231.9 | 1.7 | 100.2 | 1.2 |
| 2 1 16 | 1.6981 | 53.95 | 2 | 233.1 | 1.7 | 100.7 | 1.2 |
| 2 1 −16 | 1.6981 | 53.95 | 2 | 235.4 | 1.7 | 100.4 | 1.2 |
| 1 2 17 | 1.6980 | 53.96 | 2 | 235.3 | 1.7 | 100.4 | 1.2 |
| −1 1 17 | 1.6980 | 53.96 | 2 | 237.3 | 1.8 | 100.6 | 1.2 |
| 0 0 40 | 1.6491 | 55.69 | 2 | 775.4 | 17.4 | 200.8 | 4.6 |
| 1 −1 19 | 1.6227 | 56.68 | 2 | 651.4 | 11.8 | 28.3 | 0.1 |
| 1 2 −19 | 1.6226 | 56.68 | 2 | 648.5 | 11.7 | 28.1 | 0.1 |
| 2 1 20 | 1.6225 | 56.69 | 2 | 652.2 | 11.8 | 28.4 | 0.1 |
| 2 1 −20 | 1.6224 | 56.69 | 2 | 650.7 | 11.8 | 28.3 | 0.1 |
| 1 2 21 | 1.6224 | 56.69 | 2 | 650.9 | 11.8 | 28.3 | 0.1 |
| −1 1 21 | 1.6223 | 56.69 | 2 | 652.3 | 11.9 | 28.3 | 0.1 |
| 0 2 1 | 1.6139 | 57.02 | 2 | 327.1 | 2.9 | 80.0 | 0.7 |
| 2 0 −1 | 1.6138 | 57.02 | 2 | 339.1 | 3.2 | 82.0 | 0.7 |
| 2 2 1 | 1.6138 | 57.02 | 2 | 358.5 | 3.5 | 87.2 | 0.8 |
| 2 0 7 | 1.5863 | 58.10 | 2 | 230.2 | 1.4 | 10.8 | 0.0 |
| 2 2 −7 | 1.5862 | 58.11 | 2 | 248.2 | 1.6 | 13.0 | 0.0 |
| 0 2 9 | 1.5862 | 58.11 | 2 | 227.6 | 1.4 | 12.0 | 0.0 |
| 0 2 −7 | 1.5815 | 58.30 | 2 | 417.9 | 4.6 | 46.5 | 0.2 |
| 2 2 9 | 1.5813 | 58.30 | 2 | 459.7 | 5.5 | 51.5 | 0.3 |
| 2 0 −9 | 1.5813 | 58.31 | 2 | 434.1 | 4.9 | 48.5 | 0.3 |
| 0 2 −10 | 1.5553 | 59.37 | 2 | 252.1 | 1.6 | 65.8 | 0.4 |
| 2 0 −12 | 1.5551 | 59.38 | 2 | 232.7 | 1.4 | 61.1 | 0.4 |
| 2 0 11 | 1.5520 | 59.52 | 2 | 542.4 | 7.3 | 178.8 | 3.3 |
| 2 2 −11 | 1.5519 | 59.52 | 2 | 572.4 | 8.2 | 188.7 | 3.7 |
| 0 2 13 | 1.5518 | 59.52 | 2 | 523.3 | 6.8 | 172.7 | 3.1 |
| 0 2 −11 | 1.5452 | 59.80 | 2 | 308.6 | 2.4 | 107.6 | 1.2 |
| 2 2 13 | 1.5450 | 59.81 | 2 | 338.6 | 2.8 | 118.1 | 1.4 |
| 2 0 −13 | 1.5450 | 59.81 | 2 | 315.5 | 2.5 | 111.0 | 1.3 |
| 1 −1 23 | 1.5426 | 59.91 | 2 | 237.7 | 1.4 | 73.5 | 0.6 |
| 1 2 −23 | 1.5426 | 59.92 | 2 | 235.0 | 1.4 | 73.1 | 0.5 |
| 2 1 24 | 1.5425 | 59.92 | 2 | 236.6 | 1.4 | 73.5 | 0.6 |
| 2 1 −24 | 1.5424 | 59.92 | 2 | 232.8 | 1.3 | 73.1 | 0.5 |
| 1 2 25 | 1.5423 | 59.93 | 2 | 233.1 | 1.3 | 73.2 | 0.5 |
| −1 1 25 | 1.5423 | 59.93 | 2 | 232.1 | 1.3 | 73.2 | 0.5 |
| 0 2 14 | 1.5415 | 59.96 | 2 | 238.6 | 1.4 | 80.8 | 0.7 |
| 0 1 −39 | 1.4785 | 62.80 | 2 | 377.1 | 3.1 | 130.1 | 1.6 |
| 1 1 40 | 1.4783 | 62.81 | 2 | 361.5 | 2.9 | 125.0 | 1.5 |
| 1 0 −40 | 1.4782 | 62.81 | 2 | 371.9 | 3.1 | 129.0 | 1.6 |
| 1 0 40 | 1.4590 | 63.73 | 2 | 266.8 | 1.5 | 93.9 | 0.8 |
| 1 1 −40 | 1.4589 | 63.74 | 2 | 257.6 | 1.4 | 90.3 | 0.8 |
| 0 1 41 | 1.4588 | 63.75 | 2 | 271.2 | 1.6 | 95.0 | 0.8 |
| 2 0 19 | 1.4544 | 63.96 | 2 | 283.9 | 1.7 | 85.9 | 0.7 |
| 2 2 −19 | 1.4543 | 63.97 | 2 | 298.1 | 1.9 | 90.2 | 0.8 |
| 0 2 21 | 1.4542 | 63.97 | 2 | 272.4 | 1.6 | 82.2 | 0.6 |
| 0 2 −19 | 1.4451 | 64.42 | 2 | 274.8 | 1.6 | 75.1 | 0.5 |
| 2 2 21 | 1.4449 | 64.43 | 2 | 303.1 | 1.9 | 83.2 | 0.6 |
| 2 0 −21 | 1.4448 | 64.44 | 2 | 287.1 | 1.7 | 79.1 | 0.6 |

### Limits

As a test, six supercells were drawn from the harmonic phonons' own distribution of displacements, with zero-point motion. This is the rms force that the harmonic constants miss in them, as a share of the whole, at the first of 100, 300 and 600 K where it passes 40%. The test's supercell is smaller than the phonons', and has harmonic constants of its own. A large share need not shift an element's mean frequency much.

| T (K) | All atoms of S6 | H | Cl | Tb |
| --- | --- | --- | --- | --- |
| 100 | 32% | 27% | 18% | 42% |

Texture, absorption, anomalous scattering and diffuse scattering are left out. With the force constants interpolated between the supercell's own wave vectors, S6 has imaginary modes down to 6.95i THz, which are left out of any sum that meets them. At q = (1/3, −1/3, 0) in the conventional cell's reciprocal axes, interpolation gives 6.95i THz, and a supercell that holds that wave vector gives 6.91i THz. So the structure may distort when cold, and values that hang on the lowest modes are unsure. For Tb in S6 42% of the rms force isn't harmonic at 100 K, so that element's motion is rough from there. No separate long-range electric term is added to the phonons, so the splitting of longitudinal from transverse optical modes is missing at Γ and rough near it. Ordinary hydrogen gives neutrons a large incoherent background, and the deuteride's strengths would differ.

## Local structure and the atoms' vibrations of polymorph S6

The phonons here are calculated in the learned interatomic potential that was used for the structure search.

Total scattering and X-ray absorption fine structure see distances between atoms, blurred by vibration. Neighbours tend to move together, so the blur is less than their separate motions would give. For two atoms joined by the unit vector d, the mean square relative displacement is σ² = d·U₁·d + d·U₂·d − 2⟨(d·u₁)(d·u₂)⟩, where U is an atom's own mean square displacement and the last term is summed over all the phonons with their phases.

### Polymorph S6

The phonons are the learned potential's, from a supercell of 3392 atoms and a mesh of 18×18×2 wave vectors. Distances are those of its static structure, with no thermal expansion.

#### Near contacts

Each row is a set of contacts that symmetry makes equal, in the first shell of its two elements. Two elements are listed if their shortest distance is within 1.25 times the larger of their nearest-neighbour distances. A shell ends at the widest gap in their distances that begins within 1.35 times the shortest. σ² is in Å². The last column is the share of the two atoms' separate motion at 300 K that their moving together removes.

| Pair | Length (Å) | In the primitive cell | σ² at 20 K | σ² at 100 K | σ² at 200 K | σ² at 300 K | σ² at 450 K | σ² at 600 K | Correlation |
| --- | --- | --- | --- | --- | --- | --- | --- | --- | --- |
| H–H | 2.063 | 1 | 0.0269 | 0.0272 | 0.0276 | 0.0281 | 0.0297 | 0.0322 | 23% |
| H–H | 2.063 | 1 | 0.0269 | 0.0272 | 0.0276 | 0.0281 | 0.0297 | 0.0322 | 23% |
| H–H | 2.063 | 1 | 0.0269 | 0.0272 | 0.0276 | 0.0281 | 0.0297 | 0.0322 | 23% |
| H–H | 2.063 | 1 | 0.0269 | 0.0272 | 0.0276 | 0.0281 | 0.0297 | 0.0322 | 23% |
| H–H | 2.063 | 1 | 0.0269 | 0.0272 | 0.0276 | 0.0281 | 0.0297 | 0.0322 | 23% |
| H–H | 2.063 | 1 | 0.0269 | 0.0272 | 0.0276 | 0.0281 | 0.0297 | 0.0322 | 23% |
| H–H | 2.063 | 1 | 0.0269 | 0.0272 | 0.0276 | 0.0281 | 0.0297 | 0.0321 | 23% |
| H–H | 2.063 | 1 | 0.0269 | 0.0272 | 0.0276 | 0.0281 | 0.0297 | 0.0321 | 23% |
| H–H | 2.242 | 3 | 0.0300 | 0.0301 | 0.0305 | 0.0313 | 0.0336 | 0.0372 | 22% |
| H–H | 2.242 | 3 | 0.0300 | 0.0301 | 0.0305 | 0.0313 | 0.0336 | 0.0372 | 22% |
| H–H | 2.242 | 3 | 0.0300 | 0.0301 | 0.0305 | 0.0313 | 0.0336 | 0.0372 | 22% |
| H–H | 2.242 | 3 | 0.0300 | 0.0301 | 0.0305 | 0.0313 | 0.0336 | 0.0372 | 22% |
| H–H | 2.242 | 3 | 0.0300 | 0.0301 | 0.0305 | 0.0313 | 0.0336 | 0.0372 | 22% |
| H–H | 2.242 | 3 | 0.0300 | 0.0301 | 0.0305 | 0.0313 | 0.0336 | 0.0372 | 22% |
| H–H | 2.242 | 3 | 0.0300 | 0.0301 | 0.0305 | 0.0313 | 0.0337 | 0.0372 | 22% |
| H–H | 2.242 | 3 | 0.0300 | 0.0301 | 0.0305 | 0.0313 | 0.0337 | 0.0372 | 22% |
| H–H | 2.344 | 3 | 0.0330 | 0.0333 | 0.0344 | 0.0363 | 0.0407 | 0.0464 | 28% |
| H–H | 2.344 | 3 | 0.0330 | 0.0333 | 0.0344 | 0.0363 | 0.0407 | 0.0464 | 28% |
| H–H | 2.344 | 3 | 0.0330 | 0.0333 | 0.0344 | 0.0363 | 0.0407 | 0.0464 | 28% |
| H–H | 2.344 | 3 | 0.0330 | 0.0333 | 0.0344 | 0.0363 | 0.0407 | 0.0464 | 28% |
| H–H | 2.344 | 3 | 0.0330 | 0.0334 | 0.0344 | 0.0363 | 0.0407 | 0.0465 | 28% |
| H–H | 2.344 | 3 | 0.0330 | 0.0333 | 0.0344 | 0.0363 | 0.0407 | 0.0464 | 28% |
| H–H | 2.344 | 3 | 0.0330 | 0.0334 | 0.0344 | 0.0363 | 0.0407 | 0.0465 | 28% |
| H–H | 2.344 | 3 | 0.0330 | 0.0334 | 0.0344 | 0.0363 | 0.0407 | 0.0465 | 28% |
| H–H | 2.379 | 3 | 0.0337 | 0.0342 | 0.0356 | 0.0379 | 0.0429 | 0.0493 | 26% |
| H–H | 2.379 | 3 | 0.0337 | 0.0342 | 0.0356 | 0.0379 | 0.0430 | 0.0495 | 26% |
| H–H | 2.379 | 3 | 0.0337 | 0.0342 | 0.0356 | 0.0379 | 0.0429 | 0.0494 | 26% |
| H–H | 2.379 | 3 | 0.0337 | 0.0342 | 0.0356 | 0.0379 | 0.0429 | 0.0494 | 26% |
| H–H | 2.379 | 3 | 0.0337 | 0.0342 | 0.0356 | 0.0379 | 0.0430 | 0.0495 | 26% |
| H–H | 2.379 | 3 | 0.0337 | 0.0342 | 0.0356 | 0.0379 | 0.0429 | 0.0494 | 26% |
| H–H | 2.379 | 3 | 0.0337 | 0.0342 | 0.0356 | 0.0379 | 0.0430 | 0.0494 | 26% |
| H–H | 2.379 | 3 | 0.0337 | 0.0342 | 0.0356 | 0.0379 | 0.0430 | 0.0495 | 26% |
| H–H | 2.450 | 3 | 0.0341 | 0.0344 | 0.0350 | 0.0363 | 0.0399 | 0.0449 | 19% |
| H–H | 2.450 | 3 | 0.0341 | 0.0344 | 0.0350 | 0.0363 | 0.0398 | 0.0449 | 19% |
| H–H | 2.450 | 3 | 0.0341 | 0.0344 | 0.0350 | 0.0363 | 0.0398 | 0.0449 | 19% |
| H–H | 2.450 | 3 | 0.0341 | 0.0344 | 0.0350 | 0.0363 | 0.0398 | 0.0449 | 19% |
| H–H | 2.450 | 3 | 0.0341 | 0.0344 | 0.0350 | 0.0363 | 0.0399 | 0.0449 | 19% |
| H–H | 2.450 | 3 | 0.0341 | 0.0344 | 0.0350 | 0.0363 | 0.0399 | 0.0450 | 19% |
| H–H | 2.450 | 3 | 0.0341 | 0.0344 | 0.0350 | 0.0363 | 0.0399 | 0.0449 | 19% |
| H–H | 2.450 | 3 | 0.0341 | 0.0344 | 0.0350 | 0.0363 | 0.0399 | 0.0449 | 19% |
| H–H | 2.452 | 3 | 0.0347 | 0.0349 | 0.0356 | 0.0370 | 0.0409 | 0.0462 | 22% |
| H–H | 2.452 | 3 | 0.0347 | 0.0349 | 0.0356 | 0.0371 | 0.0409 | 0.0463 | 22% |
| H–H | 2.452 | 3 | 0.0347 | 0.0349 | 0.0356 | 0.0370 | 0.0409 | 0.0462 | 22% |
| H–H | 2.452 | 3 | 0.0347 | 0.0349 | 0.0356 | 0.0371 | 0.0409 | 0.0463 | 23% |
| H–Cl | 2.767 | 1 | 0.0162 | 0.0164 | 0.0172 | 0.0182 | 0.0203 | 0.0230 | 32% |
| H–Cl | 2.767 | 1 | 0.0162 | 0.0164 | 0.0172 | 0.0182 | 0.0203 | 0.0231 | 32% |
| H–Cl | 2.767 | 1 | 0.0162 | 0.0164 | 0.0172 | 0.0182 | 0.0203 | 0.0231 | 32% |
| H–Cl | 2.767 | 1 | 0.0162 | 0.0164 | 0.0172 | 0.0182 | 0.0203 | 0.0230 | 32% |
| H–Cl | 2.767 | 1 | 0.0162 | 0.0164 | 0.0172 | 0.0182 | 0.0203 | 0.0230 | 32% |
| H–Cl | 2.767 | 1 | 0.0162 | 0.0164 | 0.0172 | 0.0182 | 0.0203 | 0.0230 | 32% |
| H–Cl | 2.767 | 1 | 0.0162 | 0.0164 | 0.0172 | 0.0182 | 0.0203 | 0.0230 | 32% |
| H–Cl | 2.767 | 1 | 0.0162 | 0.0164 | 0.0172 | 0.0182 | 0.0203 | 0.0230 | 32% |
| H–Cl | 2.951 | 3 | 0.0216 | 0.0221 | 0.0239 | 0.0267 | 0.0323 | 0.0389 | 26% |
| H–Cl | 2.951 | 3 | 0.0216 | 0.0221 | 0.0239 | 0.0267 | 0.0323 | 0.0388 | 26% |
| H–Cl | 2.952 | 3 | 0.0217 | 0.0222 | 0.0240 | 0.0268 | 0.0325 | 0.0390 | 26% |
| H–Cl | 2.952 | 3 | 0.0217 | 0.0222 | 0.0239 | 0.0268 | 0.0324 | 0.0390 | 26% |
| H–Cl | 2.952 | 3 | 0.0217 | 0.0222 | 0.0239 | 0.0268 | 0.0324 | 0.0390 | 26% |
| H–Cl | 2.952 | 3 | 0.0217 | 0.0222 | 0.0239 | 0.0268 | 0.0324 | 0.0390 | 26% |
| H–Cl | 2.952 | 3 | 0.0217 | 0.0222 | 0.0239 | 0.0268 | 0.0324 | 0.0390 | 26% |
| H–Cl | 2.952 | 3 | 0.0217 | 0.0222 | 0.0240 | 0.0268 | 0.0325 | 0.0390 | 26% |
| Tb–H | 2.124 | 3 | 0.0125 | 0.0126 | 0.0129 | 0.0132 | 0.0140 | 0.0151 | 32% |
| Tb–H | 2.124 | 3 | 0.0125 | 0.0126 | 0.0129 | 0.0132 | 0.0140 | 0.0151 | 32% |
| Tb–H | 2.124 | 3 | 0.0125 | 0.0126 | 0.0129 | 0.0132 | 0.0140 | 0.0151 | 32% |
| Tb–H | 2.124 | 3 | 0.0125 | 0.0126 | 0.0129 | 0.0132 | 0.0140 | 0.0151 | 32% |
| Tb–H | 2.124 | 3 | 0.0125 | 0.0126 | 0.0129 | 0.0132 | 0.0140 | 0.0151 | 32% |
| Tb–H | 2.124 | 3 | 0.0125 | 0.0126 | 0.0129 | 0.0132 | 0.0140 | 0.0151 | 32% |
| Tb–H | 2.124 | 3 | 0.0125 | 0.0126 | 0.0129 | 0.0132 | 0.0140 | 0.0151 | 32% |
| Tb–H | 2.124 | 3 | 0.0125 | 0.0126 | 0.0129 | 0.0132 | 0.0140 | 0.0151 | 32% |
| Tb–H | 2.141 | 3 | 0.0132 | 0.0133 | 0.0136 | 0.0140 | 0.0149 | 0.0163 | 31% |
| Tb–H | 2.141 | 3 | 0.0132 | 0.0133 | 0.0136 | 0.0140 | 0.0149 | 0.0163 | 32% |
| Tb–H | 2.141 | 3 | 0.0132 | 0.0133 | 0.0136 | 0.0140 | 0.0149 | 0.0163 | 32% |
| Tb–H | 2.141 | 3 | 0.0132 | 0.0133 | 0.0136 | 0.0140 | 0.0149 | 0.0163 | 32% |
| Tb–H | 2.141 | 3 | 0.0132 | 0.0133 | 0.0136 | 0.0140 | 0.0149 | 0.0163 | 32% |
| Tb–H | 2.141 | 3 | 0.0132 | 0.0133 | 0.0136 | 0.0140 | 0.0149 | 0.0163 | 32% |
| Tb–H | 2.141 | 3 | 0.0132 | 0.0133 | 0.0136 | 0.0140 | 0.0149 | 0.0163 | 31% |
| Tb–H | 2.141 | 3 | 0.0132 | 0.0133 | 0.0136 | 0.0140 | 0.0149 | 0.0163 | 31% |
| Tb–H | 2.208 | 1 | 0.0145 | 0.0147 | 0.0151 | 0.0156 | 0.0167 | 0.0185 | 39% |
| Tb–H | 2.208 | 1 | 0.0145 | 0.0147 | 0.0151 | 0.0155 | 0.0167 | 0.0185 | 39% |
| Tb–H | 2.208 | 1 | 0.0145 | 0.0147 | 0.0151 | 0.0156 | 0.0167 | 0.0185 | 39% |
| Tb–H | 2.208 | 1 | 0.0145 | 0.0147 | 0.0151 | 0.0156 | 0.0167 | 0.0185 | 39% |
| Tb–H | 2.208 | 1 | 0.0145 | 0.0147 | 0.0151 | 0.0155 | 0.0167 | 0.0185 | 39% |
| Tb–H | 2.208 | 1 | 0.0145 | 0.0147 | 0.0151 | 0.0156 | 0.0167 | 0.0185 | 39% |
| Tb–H | 2.208 | 1 | 0.0145 | 0.0147 | 0.0151 | 0.0155 | 0.0167 | 0.0185 | 39% |
| Tb–H | 2.208 | 1 | 0.0145 | 0.0147 | 0.0151 | 0.0155 | 0.0167 | 0.0185 | 39% |
| Tb–H | 2.249 | 1 | 0.0151 | 0.0153 | 0.0158 | 0.0165 | 0.0179 | 0.0200 | 33% |
| Tb–H | 2.249 | 1 | 0.0151 | 0.0153 | 0.0158 | 0.0164 | 0.0179 | 0.0200 | 33% |
| Tb–H | 2.249 | 1 | 0.0151 | 0.0153 | 0.0158 | 0.0165 | 0.0179 | 0.0200 | 33% |
| Tb–H | 2.249 | 1 | 0.0151 | 0.0153 | 0.0158 | 0.0165 | 0.0179 | 0.0200 | 33% |
| Tb–H | 2.249 | 1 | 0.0151 | 0.0153 | 0.0158 | 0.0164 | 0.0179 | 0.0200 | 33% |
| Tb–H | 2.249 | 1 | 0.0151 | 0.0153 | 0.0158 | 0.0165 | 0.0179 | 0.0200 | 33% |
| Tb–H | 2.249 | 1 | 0.0151 | 0.0153 | 0.0158 | 0.0165 | 0.0179 | 0.0200 | 33% |
| Tb–H | 2.249 | 1 | 0.0151 | 0.0153 | 0.0158 | 0.0164 | 0.0179 | 0.0200 | 33% |
| Tb–H | 2.261 | 1 | 0.0152 | 0.0155 | 0.0161 | 0.0168 | 0.0184 | 0.0207 | 32% |
| Tb–H | 2.261 | 1 | 0.0152 | 0.0155 | 0.0161 | 0.0168 | 0.0184 | 0.0207 | 32% |
| Tb–H | 2.261 | 1 | 0.0152 | 0.0155 | 0.0161 | 0.0168 | 0.0184 | 0.0207 | 32% |
| Tb–H | 2.261 | 1 | 0.0152 | 0.0155 | 0.0161 | 0.0168 | 0.0184 | 0.0207 | 32% |
| Tb–H | 2.261 | 1 | 0.0152 | 0.0155 | 0.0161 | 0.0168 | 0.0184 | 0.0207 | 32% |
| Tb–H | 2.261 | 1 | 0.0152 | 0.0155 | 0.0161 | 0.0168 | 0.0184 | 0.0207 | 32% |
| Tb–H | 2.261 | 1 | 0.0152 | 0.0155 | 0.0160 | 0.0168 | 0.0184 | 0.0206 | 32% |
| Tb–H | 2.261 | 1 | 0.0152 | 0.0155 | 0.0160 | 0.0168 | 0.0184 | 0.0206 | 32% |
| Tb–H | 2.342 | 3 | 0.0194 | 0.0198 | 0.0209 | 0.0226 | 0.0261 | 0.0306 | 16% |
| Tb–H | 2.342 | 3 | 0.0194 | 0.0198 | 0.0209 | 0.0226 | 0.0261 | 0.0306 | 16% |
| Tb–H | 2.342 | 3 | 0.0194 | 0.0198 | 0.0209 | 0.0226 | 0.0261 | 0.0305 | 16% |
| Tb–H | 2.342 | 3 | 0.0194 | 0.0198 | 0.0209 | 0.0226 | 0.0261 | 0.0305 | 16% |
| Tb–H | 2.342 | 3 | 0.0194 | 0.0198 | 0.0209 | 0.0226 | 0.0261 | 0.0306 | 16% |
| Tb–H | 2.342 | 3 | 0.0194 | 0.0198 | 0.0209 | 0.0226 | 0.0261 | 0.0306 | 16% |
| Tb–H | 2.342 | 3 | 0.0194 | 0.0198 | 0.0209 | 0.0226 | 0.0261 | 0.0306 | 16% |
| Tb–H | 2.342 | 3 | 0.0194 | 0.0198 | 0.0209 | 0.0226 | 0.0261 | 0.0305 | 16% |
| Tb–H | 2.358 | 3 | 0.0205 | 0.0212 | 0.0229 | 0.0254 | 0.0302 | 0.0360 | 13% |
| Tb–H | 2.358 | 3 | 0.0206 | 0.0212 | 0.0230 | 0.0254 | 0.0303 | 0.0361 | 13% |
| Tb–H | 2.358 | 3 | 0.0205 | 0.0212 | 0.0230 | 0.0254 | 0.0302 | 0.0360 | 13% |
| Tb–H | 2.358 | 3 | 0.0205 | 0.0212 | 0.0229 | 0.0254 | 0.0302 | 0.0360 | 13% |
| Tb–H | 2.358 | 3 | 0.0206 | 0.0213 | 0.0230 | 0.0255 | 0.0303 | 0.0362 | 13% |
| Tb–H | 2.358 | 3 | 0.0205 | 0.0212 | 0.0230 | 0.0254 | 0.0302 | 0.0360 | 13% |
| Tb–H | 2.358 | 3 | 0.0206 | 0.0212 | 0.0230 | 0.0254 | 0.0303 | 0.0361 | 13% |
| Tb–H | 2.358 | 3 | 0.0206 | 0.0213 | 0.0230 | 0.0255 | 0.0303 | 0.0362 | 13% |
| Tb–H | 2.365 | 3 | 0.0204 | 0.0209 | 0.0224 | 0.0246 | 0.0290 | 0.0344 | 14% |
| Tb–H | 2.365 | 3 | 0.0204 | 0.0209 | 0.0224 | 0.0246 | 0.0290 | 0.0344 | 14% |
| Tb–H | 2.365 | 3 | 0.0204 | 0.0209 | 0.0224 | 0.0246 | 0.0290 | 0.0344 | 14% |
| Tb–H | 2.365 | 3 | 0.0204 | 0.0209 | 0.0224 | 0.0246 | 0.0290 | 0.0344 | 14% |
| Tb–H | 2.365 | 3 | 0.0204 | 0.0209 | 0.0224 | 0.0246 | 0.0291 | 0.0344 | 14% |
| Tb–H | 2.365 | 3 | 0.0204 | 0.0209 | 0.0224 | 0.0246 | 0.0290 | 0.0344 | 14% |
| Tb–H | 2.365 | 3 | 0.0204 | 0.0209 | 0.0224 | 0.0246 | 0.0290 | 0.0344 | 14% |
| Tb–H | 2.365 | 3 | 0.0204 | 0.0210 | 0.0224 | 0.0246 | 0.0291 | 0.0344 | 14% |
| Tb–Cl | 2.771 | 3 | 0.0029 | 0.0034 | 0.0050 | 0.0069 | 0.0100 | 0.0131 | 55% |
| Tb–Cl | 2.771 | 3 | 0.0029 | 0.0034 | 0.0050 | 0.0069 | 0.0100 | 0.0131 | 55% |
| Tb–Cl | 2.771 | 3 | 0.0029 | 0.0034 | 0.0050 | 0.0069 | 0.0100 | 0.0131 | 55% |
| Tb–Cl | 2.771 | 3 | 0.0029 | 0.0034 | 0.0050 | 0.0069 | 0.0100 | 0.0131 | 55% |
| Tb–Cl | 2.771 | 3 | 0.0029 | 0.0034 | 0.0050 | 0.0069 | 0.0100 | 0.0131 | 55% |
| Tb–Cl | 2.771 | 3 | 0.0029 | 0.0034 | 0.0050 | 0.0069 | 0.0100 | 0.0131 | 55% |
| Tb–Cl | 2.771 | 3 | 0.0029 | 0.0034 | 0.0049 | 0.0069 | 0.0099 | 0.0130 | 55% |
| Tb–Cl | 2.771 | 3 | 0.0029 | 0.0034 | 0.0049 | 0.0069 | 0.0099 | 0.0130 | 54% |

Where a shell is narrow, a measurement sees its thermal σ² and the static variance of its lengths added together. By kind, and split at any gap of over 0.2 Å, these are:

| Pair | Contacts in the primitive cell | Mean length (Å) | Static variance (Å²) | Thermal σ² at 20 K (Å²) | At 300 K | Range of lengths (Å) | Range of σ² at 300 K |
| --- | --- | --- | --- | --- | --- | --- | --- |
| H–H | 116 | 2.344 | 0.0114 | 0.0325 | 0.0351 | 2.063 to 2.452 | 0.0281 to 0.0379 |
| H–Cl | 32 | 2.906 | 0.0064 | 0.0203 | 0.0246 | 2.767 to 2.952 | 0.0182 to 0.0268 |
| Tb–H | 144 | 2.262 | 0.0102 | 0.0168 | 0.0193 | 2.124 to 2.365 | 0.0132 to 0.0255 |
| Tb–Cl | 24 | 2.771 | 0.0000 | 0.0029 | 0.0069 | 2.771 to 2.771 | 0.0069 to 0.0069 |

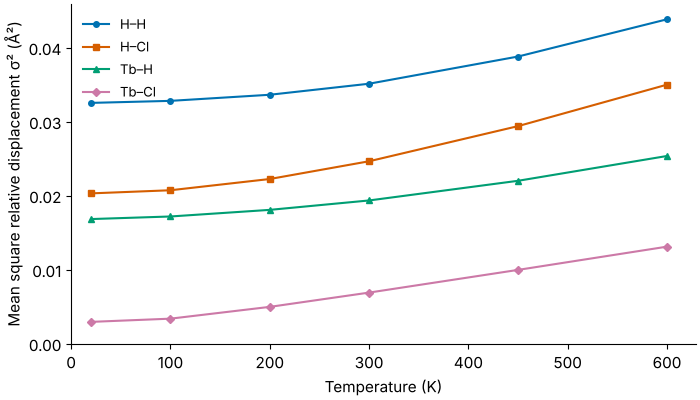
The mean σ² of each kind of near contact in S6. A stiff bond has a small value that rises slowly.

#### Pair distribution

Every pair within 13.5 Å adds a Gaussian of variance σ² at its distance. With ρᵢⱼ(r) the pairs of two elements per Å and per atom, each counted from both of its atoms, ρ the atoms per Å³ and w an element's weight, G(r) = Σ wᵢ·wⱼ·ρᵢⱼ(r)/(⟨w⟩²·r) − 4πr·ρ. Here ρ = 1/11.951. For X-rays w is taken as the atomic number. At 300 K, in 1/Å²:

| r (Å) | X-rays |
| --- | --- |
| 1.20 | −1.26 |
| 1.30 | −1.37 |
| 1.40 | −1.47 |
| 1.50 | −1.58 |
| 1.60 | −1.68 |
| 1.70 | −1.79 |
| 1.80 | −1.88 |
| 1.90 | −1.92 |
| 2.00 | −1.78 |
| 2.10 | −1.54 |
| 2.20 | −1.48 |
| 2.30 | −1.68 |
| 2.40 | −1.99 |
| 2.50 | −2.31 |
| 2.60 | −2.10 |
| 2.70 | 0.04 |
| 2.80 | 0.81 |
| 2.90 | −1.86 |
| 3.00 | −3.04 |
| 3.10 | −3.23 |
| 3.20 | −3.35 |
| 3.30 | −3.43 |
| 3.40 | −3.42 |
| 3.50 | −2.02 |
| 3.60 | 11.85 |
| 3.70 | 23.69 |
| 3.80 | 12.33 |
| 3.90 | 12.44 |
| 4.00 | 2.43 |
| 4.10 | −3.23 |
| 4.20 | −3.59 |
| 4.30 | −3.51 |
| 4.40 | −3.50 |
| 4.50 | −3.04 |
| 4.60 | −2.60 |
| 4.70 | −3.25 |
| 4.80 | −4.20 |
| 4.90 | −4.54 |
| 5.00 | −4.31 |
| 5.10 | −4.12 |
| 5.20 | −2.01 |
| 5.30 | 4.34 |
| 5.40 | 4.24 |
| 5.50 | −2.41 |
| 5.60 | −4.68 |
| 5.70 | −4.41 |
| 5.80 | −3.09 |
| 5.90 | −1.79 |
| 6.00 | −2.13 |
| 6.10 | −2.68 |
| 6.20 | −0.78 |
| 6.30 | 7.87 |
| 6.40 | 19.05 |
| 6.50 | 18.26 |
| 6.60 | 4.46 |
| 6.70 | −4.49 |
| 6.80 | −5.32 |
| 6.90 | −5.11 |
| 7.00 | −5.98 |
| 7.10 | −6.76 |
| 7.20 | −4.92 |
| 7.30 | 3.99 |
| 7.40 | 10.60 |
| 7.50 | 6.49 |
| 7.60 | −1.03 |
| 7.70 | −4.19 |
| 7.80 | −3.15 |
| 7.90 | −2.92 |
| 8.00 | −3.91 |

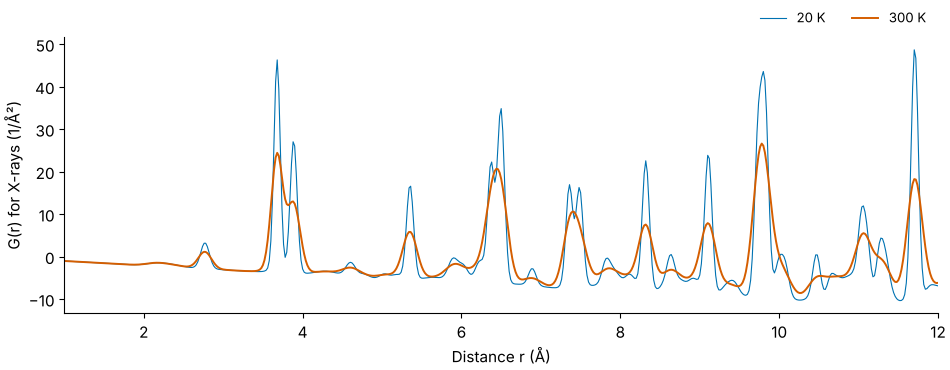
The reduced pair distribution function of S6 at 20 and 300 K, weighted for X-rays. The peaks' widths come from harmonic vibration alone, with no instrument's blur.

#### Kinetic energies and isotopes

An atom's kinetic energy K is half of its share of every mode's energy, and its mean force constant is its mass times its mean square angular frequency. K exceeds the classical 3kT/2 by an amount that, when hot, goes as the force constant over the mass, so among one element's sites the stiffest draws the heavy isotopes most. Modes too soft to count elsewhere are given their classical energy here. For a nominal isotope one unit heavier than the element's mean mass m, whether or not it has one, ln β = (K/kT − 3/2)/(m + 1), to first order in the mass. For the first site below at 300 K that is (93.091/25.852 − 1.5)/(1.01 + 1) = 1046.28×10⁻³. Between two phases at equilibrium the difference of their 1000 ln β is the vibrational part of the fractionation, per thousand. In the heaviest elements the nucleus's size matters more.

| Element | Atoms | Nearest neighbour (Å) | K at 20 K (meV) | K at 300 K | K at 600 K | Force constant (N/m) | 1000 ln β at 300 K | At 600 K |
| --- | --- | --- | --- | --- | --- | --- | --- | --- |
| H | 1 | 2.242 | 90.935 | 93.091 | 110.986 | 59 | 1046.28 | 321.99 |
| H | 1 | 2.063 | 88.966 | 91.477 | 109.986 | 57 | 1015.18 | 312.36 |
| H | 1 | 2.141 | 102.688 | 105.195 | 120.976 | 80 | 1279.45 | 418.21 |
| H | 1 | 2.141 | 102.689 | 105.196 | 120.976 | 80 | 1279.46 | 418.22 |
| H | 1 | 2.063 | 87.974 | 90.624 | 109.348 | 56 | 998.76 | 306.22 |
| H | 1 | 2.063 | 88.968 | 91.480 | 109.988 | 57 | 1015.23 | 312.38 |
| H | 1 | 2.124 | 99.526 | 104.265 | 121.157 | 81 | 1261.53 | 419.96 |
| H | 1 | 2.063 | 87.978 | 90.629 | 109.352 | 56 | 998.84 | 306.25 |
| H | 1 | 2.124 | 99.523 | 104.265 | 121.158 | 81 | 1261.53 | 419.97 |
| H | 1 | 2.242 | 90.936 | 93.092 | 110.987 | 59 | 1046.30 | 322.00 |
| H | 1 | 2.063 | 88.965 | 91.477 | 109.986 | 57 | 1015.18 | 312.36 |
| H | 1 | 2.063 | 88.966 | 91.477 | 109.986 | 57 | 1015.19 | 312.36 |
| H | 1 | 2.141 | 102.687 | 105.194 | 120.975 | 80 | 1279.43 | 418.20 |
| H | 1 | 2.141 | 102.689 | 105.196 | 120.976 | 80 | 1279.46 | 418.22 |
| H | 1 | 2.063 | 87.980 | 90.630 | 109.352 | 56 | 998.86 | 306.26 |
| H | 1 | 2.242 | 90.936 | 93.092 | 110.986 | 59 | 1046.30 | 322.00 |
| H | 1 | 2.124 | 99.530 | 104.267 | 121.158 | 81 | 1261.56 | 419.97 |
| H | 1 | 2.063 | 87.976 | 90.626 | 109.350 | 56 | 998.79 | 306.23 |
| H | 1 | 2.124 | 99.526 | 104.265 | 121.158 | 81 | 1261.54 | 419.97 |
| H | 1 | 2.242 | 90.941 | 93.096 | 110.989 | 59 | 1046.37 | 322.03 |
| H | 1 | 2.242 | 90.938 | 93.093 | 110.987 | 59 | 1046.32 | 322.01 |
| H | 1 | 2.063 | 88.964 | 91.476 | 109.985 | 57 | 1015.16 | 312.36 |
| H | 1 | 2.141 | 102.689 | 105.195 | 120.975 | 80 | 1279.45 | 418.21 |
| H | 1 | 2.141 | 102.688 | 105.195 | 120.976 | 80 | 1279.44 | 418.21 |
| H | 1 | 2.063 | 87.979 | 90.629 | 109.352 | 56 | 998.85 | 306.26 |
| H | 1 | 2.063 | 88.963 | 91.475 | 109.985 | 57 | 1015.15 | 312.35 |
| H | 1 | 2.124 | 99.523 | 104.264 | 121.157 | 81 | 1261.50 | 419.96 |
| H | 1 | 2.063 | 87.982 | 90.632 | 109.353 | 56 | 998.90 | 306.27 |
| H | 1 | 2.124 | 99.526 | 104.265 | 121.158 | 81 | 1261.54 | 419.97 |
| H | 1 | 2.242 | 90.939 | 93.095 | 110.989 | 59 | 1046.35 | 322.02 |
| H | 1 | 2.242 | 90.935 | 93.091 | 110.986 | 59 | 1046.28 | 322.00 |
| H | 1 | 2.063 | 88.957 | 91.470 | 109.981 | 57 | 1015.05 | 312.31 |
| H | 1 | 2.141 | 102.763 | 105.263 | 121.027 | 80 | 1280.76 | 418.71 |
| H | 1 | 2.141 | 102.762 | 105.262 | 121.026 | 80 | 1280.74 | 418.70 |
| H | 1 | 2.063 | 87.979 | 90.629 | 109.352 | 56 | 998.86 | 306.26 |
| H | 1 | 2.063 | 88.957 | 91.470 | 109.981 | 57 | 1015.06 | 312.32 |
| H | 1 | 2.124 | 99.522 | 104.265 | 121.159 | 81 | 1261.53 | 419.98 |
| H | 1 | 2.063 | 87.979 | 90.630 | 109.353 | 56 | 998.86 | 306.26 |
| H | 1 | 2.124 | 99.519 | 104.264 | 121.158 | 81 | 1261.51 | 419.97 |
| H | 1 | 2.242 | 90.934 | 93.091 | 110.986 | 59 | 1046.27 | 322.00 |
| Cl | 1 | 2.767 | 17.448 | 41.583 | 78.985 | 81 | 2.98 | 0.76 |
| Cl | 1 | 2.767 | 17.449 | 41.583 | 78.985 | 81 | 2.98 | 0.76 |
| Cl | 1 | 2.767 | 17.449 | 41.583 | 78.985 | 81 | 2.98 | 0.76 |
| Cl | 1 | 2.767 | 17.448 | 41.583 | 78.985 | 81 | 2.98 | 0.76 |
| Cl | 1 | 2.767 | 17.450 | 41.583 | 78.985 | 81 | 2.98 | 0.76 |
| Cl | 1 | 2.767 | 17.450 | 41.583 | 78.985 | 81 | 2.98 | 0.76 |
| Cl | 1 | 2.767 | 17.524 | 41.605 | 78.996 | 82 | 3.00 | 0.76 |
| Cl | 1 | 2.767 | 17.524 | 41.605 | 78.996 | 82 | 3.00 | 0.76 |
| Tb | 1 | 2.141 | 12.145 | 40.355 | 78.380 | 213 | 0.38 | 0.10 |
| Tb | 1 | 2.141 | 12.145 | 40.355 | 78.380 | 213 | 0.38 | 0.10 |
| Tb | 1 | 2.124 | 11.648 | 40.200 | 78.305 | 194 | 0.34 | 0.09 |
| Tb | 1 | 2.124 | 11.649 | 40.200 | 78.305 | 194 | 0.34 | 0.09 |
| Tb | 1 | 2.141 | 12.145 | 40.355 | 78.380 | 213 | 0.38 | 0.10 |
| Tb | 1 | 2.141 | 12.145 | 40.355 | 78.380 | 213 | 0.38 | 0.10 |
| Tb | 1 | 2.124 | 11.648 | 40.200 | 78.305 | 194 | 0.34 | 0.09 |
| Tb | 1 | 2.124 | 11.648 | 40.200 | 78.305 | 194 | 0.34 | 0.09 |
| Tb | 1 | 2.141 | 12.146 | 40.355 | 78.380 | 213 | 0.38 | 0.10 |
| Tb | 1 | 2.141 | 12.146 | 40.355 | 78.380 | 213 | 0.38 | 0.10 |
| Tb | 1 | 2.124 | 11.649 | 40.200 | 78.305 | 194 | 0.34 | 0.09 |
| Tb | 1 | 2.124 | 11.648 | 40.200 | 78.305 | 194 | 0.34 | 0.09 |
| Tb | 1 | 2.141 | 12.155 | 40.357 | 78.381 | 213 | 0.38 | 0.10 |
| Tb | 1 | 2.141 | 12.155 | 40.356 | 78.381 | 213 | 0.38 | 0.10 |
| Tb | 1 | 2.124 | 11.649 | 40.200 | 78.305 | 194 | 0.34 | 0.09 |
| Tb | 1 | 2.124 | 11.650 | 40.200 | 78.305 | 194 | 0.34 | 0.09 |

### Limits

As a test, six supercells were drawn from the harmonic phonons' own distribution of displacements, with zero-point motion. This is the rms force that the harmonic constants miss in them, as a share of the whole, at the first of 100, 300 and 600 K where it passes 40%. The test's supercell is smaller than the phonons', and has harmonic constants of its own. A large share need not shift an element's mean frequency much.

| T (K) | All atoms of S6 | H | Cl | Tb |
| --- | --- | --- | --- | --- |
| 100 | 32% | 27% | 18% | 42% |

The motion is harmonic, so the peaks are symmetric. These values have no error bar of their own. With the force constants interpolated between the supercell's own wave vectors, S6 has imaginary modes down to 6.95i THz, which are left out of any sum that meets them. At q = (1/3, −1/3, 0) in the conventional cell's reciprocal axes, interpolation gives 6.95i THz, and a supercell that holds that wave vector gives 6.91i THz. So the structure may distort when cold, and values that hang on the lowest modes are unsure. For Tb in S6 42% of the rms force isn't harmonic at 100 K, so that element's motion is rough from there. No separate long-range electric term is added to the phonons, so the splitting of longitudinal from transverse optical modes is missing at Γ and rough near it. A shell ends at the widest gap in its distances that begins within 1.35 times the shortest. For loose contacts a small change of structure can move that end far, so their counts and means can't be compared between polymorphs. The H–H contacts stop at 2.452 Å, and the next is at 2.875 Å. The H–Cl contacts stop at 2.952 Å, and the next is at 4.519 Å. No G(r) is given for neutrons, since the mean scattering length that divides it is near zero or isn't tabulated. Hydrogen's ln β is rough, since it is first order in a mass that doubles.

## Carrier masses of Tb2H5Cl (S6)

The bands are VASP's, in r²SCAN, with a Hubbard U where the polymorph has one.

The values are those of state S6, which stands for the polymorph.

### The bands

The cell, in Å, is the one relaxed in r²SCAN+rVV10, with 64 atoms. Tensors below are in its Cartesian frame, directions in square brackets are the nearest short multiples of its vectors, within 8°, and k-points are fractions of its reciprocal vectors.

```
    3.6932    -0.0001    -0.0002
    1.8465     3.1984    -0.0006
    1.8386    -1.0360    65.4572
```

The density was found in r²SCAN without spin–orbit coupling, in VASP, with plane waves to 500 eV on an 8×8×2 mesh. rVV10, which serves the forces, is left out. The density didn't settle in a first try, of 90 steps, which the time below includes.

VASP printed these iterations, with the energy, its change and the residuals:

```
       N       E                     dE             d eps       ncg     rms          rms(c)
DAV:   1     0.892625022537E+03    0.89263E+03   -0.10506E+05 24480   0.121E+03
DAV:   2    -0.638757738854E+03   -0.15314E+04   -0.14341E+04 25875   0.362E+02
DAV:   3    -0.796429213913E+03   -0.15767E+03   -0.15272E+03 32580   0.829E+01
DAV:   4    -0.801269056675E+03   -0.48398E+01   -0.48198E+01 30690   0.143E+01
DAV:   5    -0.801405437274E+03   -0.13638E+00   -0.13633E+00 35985   0.268E+00
DAV:   6    -0.801408875511E+03   -0.34382E-02   -0.34379E-02 33465   0.386E-01    0.123E+02
DAV:   7    -0.764507443032E+03    0.36901E+02   -0.69777E+00 27900   0.778E+00    0.111E+02
DAV:   8    -0.754479910617E+03    0.10028E+02   -0.15568E+01 30195   0.101E+01    0.540E+01
DAV:   9    -0.755334182890E+03   -0.85427E+00   -0.22060E+01 31470   0.100E+01    0.177E+01
DAV:  10    -0.756064145973E+03   -0.72996E+00   -0.47881E+00 30555   0.429E+00    0.195E+01
DAV:  11    -0.756354113667E+03   -0.28997E+00   -0.16736E-01 29940   0.897E-01    0.234E+01
DAV:  12    -0.754227357003E+03    0.21268E+01   -0.50559E+00 27825   0.536E+00    0.846E+00
DAV:  13    -0.754209872715E+03    0.17484E-01   -0.18970E+00 31740   0.272E+00    0.615E+00
DAV:  14    -0.754187290624E+03    0.22582E-01   -0.69263E-02 30765   0.601E-01    0.599E+00
DAV:  15    -0.754189690599E+03   -0.24000E-02   -0.17157E-03 33240   0.879E-02    0.589E+00
DAV:  16    -0.754171818184E+03    0.17872E-01   -0.34671E-03 30900   0.145E-01    0.566E+00
DAV:  17    -0.754110017190E+03    0.61801E-01   -0.24543E-01 30675   0.127E+00    0.540E+00
DAV:  18    -0.754077097504E+03    0.32920E-01   -0.10589E-01 29130   0.654E-01    0.466E+00
DAV:  19    -0.754068108114E+03    0.89894E-02   -0.37317E-03 30690   0.136E-01    0.441E+00
DAV:  20    -0.754066310085E+03    0.17980E-02   -0.22893E-04 27000   0.355E-02    0.437E+00
DAV:  21    -0.754058229677E+03    0.80804E-02   -0.85028E-04 27630   0.598E-02    0.422E+00
DAV:  22    -0.754048782659E+03    0.94470E-02   -0.13452E-03 29385   0.706E-02    0.399E+00
DAV:  23    -0.754025755047E+03    0.23028E-01   -0.82811E-03 29130   0.167E-01    0.325E+00
DAV:  24    -0.753982387556E+03    0.43367E-01   -0.12231E-01 28935   0.622E-01    0.146E+00
DAV:  25    -0.753979986604E+03    0.24010E-02   -0.86839E-03 30210   0.252E-01    0.119E+00
DAV:  26    -0.753979413424E+03    0.57318E-03   -0.99816E-04 30780   0.904E-02    0.112E+00
DAV:  27    -0.753977330187E+03    0.20832E-02   -0.17810E-03 29670   0.821E-02    0.837E-01
DAV:  28    -0.753975720781E+03    0.16094E-02   -0.11391E-03 27900   0.938E-02    0.597E-01
DAV:  29    -0.753974426397E+03    0.12944E-02   -0.29678E-03 27855   0.115E-01    0.264E-01
DAV:  30    -0.753974432318E+03   -0.59213E-05   -0.99598E-04 28260   0.679E-02    0.249E-01
DAV:  31    -0.753974377897E+03    0.54421E-04   -0.61283E-04 25050   0.498E-02    0.202E-01
DAV:  32    -0.753974317057E+03    0.60840E-04   -0.90059E-05 18585   0.294E-02    0.150E-01
DAV:  33    -0.753974286652E+03    0.30405E-04   -0.41951E-05 21690   0.461E-02    0.113E-01
DAV:  34    -0.753974277164E+03    0.94875E-05   -0.28655E-04 25830   0.406E-02    0.816E-02
DAV:  35    -0.753974280331E+03   -0.31668E-05   -0.84931E-05 15990   0.216E-02
   1 F= -.75397428E+03 E0= -.75397428E+03  d E =-.153879E-12
```

Transport needs the bands' slopes within a few kT of each edge, which a uniform mesh smooths over where a valley is narrow. So the levels were found on a 12×12×2 mesh. No band bends sharply enough near an edge to need a finer spacing there. The mesh has 148 distinct k-points. 12 valence and 4 conduction bands come within 1.2 eV of the edges, and BoltzTraP2 fitted each by a Fourier series that reaches 242 Å in real space. The density, the levels and the fit took 15698 s on 60 CPUs (AMD EPYC).

These are the levels in eV that VASP returned at the 28 k-points that come nearest to either edge, with the nearest first. V1 is the highest valence level and C1 the lowest conduction level.

| k | V3 | V2 | V1 | C1 | C2 | C3 |
| --- | --- | --- | --- | --- | --- | --- |
| (0, 0, 0) | 2.9706 | 2.9707 | 2.9757 | 4.7614 | 4.7621 | 4.7711 |
| (0, 0, 0.5) | 2.9705 | 2.9707 | 2.9757 | 4.7614 | 4.7621 | 4.7711 |
| (0.333, −0.333, 0) | −0.4178 | −0.4089 | −0.4062 | 3.3371 | 3.3483 | 3.3524 |
| (0.333, −0.333, 0.5) | −0.4175 | −0.4081 | −0.4070 | 3.3371 | 3.3483 | 3.3524 |
| (0.25, −0.417, 0) | −0.2702 | −0.2519 | −0.2431 | 3.5318 | 3.5419 | 3.5457 |
| (0.25, −0.417, 0.5) | −0.2631 | −0.2579 | −0.2416 | 3.5318 | 3.5426 | 3.5448 |
| (0.25, −0.333, 0) | −0.2684 | −0.2526 | −0.2429 | 3.5318 | 3.5421 | 3.5454 |
| (0.25, −0.333, 0.5) | −0.2653 | −0.2561 | −0.2418 | 3.5318 | 3.5425 | 3.5449 |
| (0.333, −0.417, 0) | −0.2712 | −0.2521 | −0.2425 | 3.5318 | 3.5418 | 3.5456 |
| (0.333, −0.417, 0.5) | −0.2634 | −0.2584 | −0.2410 | 3.5318 | 3.5425 | 3.5448 |
| (0.333, −0.25, 0) | −0.2635 | −0.2577 | −0.2417 | 3.5318 | 3.5428 | 3.5446 |
| (0.417, −0.333, 0.5) | −0.2660 | −0.2568 | −0.2414 | 3.5318 | 3.5423 | 3.5449 |
| (0.417, −0.25, 0) | −0.2636 | −0.2583 | −0.2419 | 3.5318 | 3.5427 | 3.5447 |
| (0.333, −0.25, 0.5) | −0.2695 | −0.2518 | −0.2435 | 3.5319 | 3.5420 | 3.5455 |
| (0.417, −0.333, 0) | −0.2695 | −0.2532 | −0.2425 | 3.5319 | 3.5419 | 3.5454 |
| (0.417, −0.25, 0.5) | −0.2699 | −0.2522 | −0.2437 | 3.5319 | 3.5419 | 3.5455 |
| (0, 0.083, 0) | 2.5052 | 2.5054 | 2.5103 | 4.8196 | 4.8299 | 4.8325 |
| (0, 0.083, 0.5) | 2.5052 | 2.5055 | 2.5103 | 4.8200 | 4.8280 | 4.8343 |
| (0.083, 0, 0) | 2.5053 | 2.5054 | 2.5103 | 4.8195 | 4.8292 | 4.8332 |
| (0.083, 0, 0.5) | 2.5053 | 2.5055 | 2.5103 | 4.8196 | 4.8284 | 4.8339 |
| (0.083, 0.083, 0.5) | 2.5050 | 2.5057 | 2.5103 | 4.8201 | 4.8284 | 4.8347 |
| (0.083, 0.083, 0) | 2.5050 | 2.5056 | 2.5102 | 4.8197 | 4.8302 | 4.8328 |
| (0.25, −0.25, 0) | −0.0432 | −0.0287 | −0.0158 | 3.8324 | 3.8414 | 3.8427 |
| (0.25, −0.25, 0.5) | −0.0435 | −0.0284 | −0.0159 | 3.8324 | 3.8414 | 3.8427 |
| (0.25, 0.5, 0) | −0.0372 | −0.0348 | −0.0147 | 3.8325 | 3.8415 | 3.8428 |
| (0.25, 0.5, 0.5) | −0.0482 | −0.0252 | −0.0172 | 3.8325 | 3.8417 | 3.8426 |
| (0.5, 0.25, 0) | −0.0437 | −0.0290 | −0.0160 | 3.8326 | 3.8414 | 3.8426 |
| (0.5, 0.25, 0.5) | −0.0439 | −0.0289 | −0.0160 | 3.8326 | 3.8414 | 3.8426 |

BoltzTraP2 returned 2.9757 eV for the valence band's top and 3.3371 eV for the conduction band's bottom. Their difference is a gap of 0.361 eV, against 0.474 eV in the run that relaxed the cell, which had rVV10 and other settings. The gap is left as it is, with no hybrid's correction.

A series can swing between its points, so 40 further k-points beside the edges were calculated and kept out of the fit:

| k | V1 calculated | V1 fitted | C1 calculated | C1 fitted |
| --- | --- | --- | --- | --- |
| (0.002, −0.004, −0.022) | 2.9734 | 2.9734 | 4.7623 | 4.7621 |
| (−0.013, −0.017, 0.056) | 2.9547 | 2.9547 | 4.7665 | 4.7676 |
| (−0.008, 0.008, −0.141) | 2.9595 | 2.9595 | 4.7658 | 4.7662 |
| (−0.034, −0.005, 0.114) | 2.8918 | 2.8920 | 4.7832 | 4.7833 |
| (0.002, −0.004, 0.478) | 2.9734 | 2.9734 | 4.7623 | 4.7621 |
| (−0.013, −0.017, −0.444) | 2.9547 | 2.9547 | 4.7665 | 4.7676 |
| (−0.008, 0.008, 0.359) | 2.9595 | 2.9595 | 4.7658 | 4.7662 |
| (−0.034, −0.005, −0.387) | 2.8919 | 2.8920 | 4.7832 | 4.7833 |
| (0.002, 0.08, −0.022) | 2.5522 | 2.5523 | 4.8250 | 4.8195 |
| (−0.013, 0.066, 0.056) | 2.5987 | 2.5991 | 4.8288 | 4.8178 |
| (−0.008, 0.091, −0.141) | 2.3982 | 2.3981 | 4.8044 | 4.8159 |
| (−0.034, 0.079, 0.114) | 2.3540 | 2.3544 | 4.7902 | 4.8055 |
| (0.002, 0.08, 0.478) | 2.5522 | 2.5523 | 4.8251 | 4.8199 |
| (−0.013, 0.066, −0.444) | 2.5988 | 2.5991 | 4.8289 | 4.8179 |
| (−0.008, 0.091, 0.359) | 2.3982 | 2.3981 | 4.8046 | 4.8161 |
| (−0.034, 0.079, −0.387) | 2.3540 | 2.3544 | 4.7914 | 4.8056 |
| (0.086, −0.004, −0.022) | 2.4718 | 2.4718 | 4.8143 | 4.8188 |
| (0.07, −0.017, 0.056) | 2.5368 | 2.5371 | 4.8201 | 4.8178 |
| (0.075, 0.008, −0.141) | 2.6132 | 2.6135 | 4.8311 | 4.8177 |
| (0.049, −0.005, 0.114) | 2.7705 | 2.7710 | 4.8170 | 4.8045 |
| (0.252, −0.42, −0.022) | −0.2374 | −0.2378 | 3.5319 | 3.5319 |
| (0.237, −0.434, 0.056) | −0.2063 | −0.2016 | 3.6059 | 3.6112 |
| (0.242, −0.409, −0.141) | −0.2499 | −0.2489 | 3.5460 | 3.5470 |
| (0.216, −0.421, 0.114) | −0.2172 | −0.2123 | 3.6712 | 3.6790 |
| (0.252, −0.42, 0.478) | −0.2364 | −0.2364 | 3.5318 | 3.5319 |
| (0.237, −0.434, −0.444) | −0.2044 | −0.2009 | 3.6058 | 3.6112 |
| (0.242, −0.409, 0.359) | −0.2491 | −0.2483 | 3.5460 | 3.5470 |
| (0.216, −0.421, −0.387) | −0.2176 | −0.2121 | 3.6711 | 3.6790 |
| (0.252, −0.337, −0.022) | −0.2537 | −0.2553 | 3.5149 | 3.5138 |
| (0.237, −0.351, 0.056) | −0.2417 | −0.2395 | 3.5689 | 3.5714 |
| (0.242, −0.326, −0.141) | −0.2091 | −0.2064 | 3.5871 | 3.5912 |
| (0.216, −0.338, 0.114) | −0.1782 | −0.1720 | 3.7099 | 3.7212 |
| (0.336, −0.337, −0.022) | −0.3988 | −0.4052 | 3.3378 | 3.3377 |
| (0.32, −0.351, 0.056) | −0.3790 | −0.3971 | 3.3440 | 3.3429 |
| (0.325, −0.326, −0.141) | −0.3851 | −0.3994 | 3.3424 | 3.3415 |
| (0.299, −0.338, 0.114) | −0.3515 | −0.3720 | 3.3664 | 3.3631 |
| (0.336, −0.337, 0.478) | −0.3995 | −0.4059 | 3.3378 | 3.3377 |
| (0.32, −0.351, −0.444) | −0.3815 | −0.3975 | 3.3439 | 3.3429 |
| (0.325, −0.326, 0.359) | −0.3826 | −0.3997 | 3.3424 | 3.3415 |
| (0.299, −0.338, −0.387) | −0.3498 | −0.3720 | 3.3664 | 3.3631 |

Over all the bands, weighted by how near each level is to its edge, the root mean square miss is 1.4 meV. The series doesn't overshoot the calculated edges.

### Valleys and band edges

A valley is a minimum of a band's distance from the gap. Minima with a barrier of under 15 meV between them count as one valley, which is placed at a point of symmetry if it holds one, and its depth is that of its lowest point. These lie within 0.3 eV of their edge. Copies are those that symmetry makes, less any that are joined in that way, and more copies or bands hold more carriers at the same energy.

| Carriers | k | Depth (eV) | Copies | Bands |
| --- | --- | --- | --- | --- |
| holes | (0, 0, 0.5) | 0.000 | 1 | 4 |
| holes | (0, 0, 0) | 0.117 | 1 | 4 |
| holes | (0, 0, 0.5) | 0.244 | 1 | 4 |
| electrons | (−0.333, 0.333, −0.25) | 0.000 | 2 | 4 |

The highest valence band is 3.38 eV wide among the calculated points, and the lowest conduction band 2.17 eV.

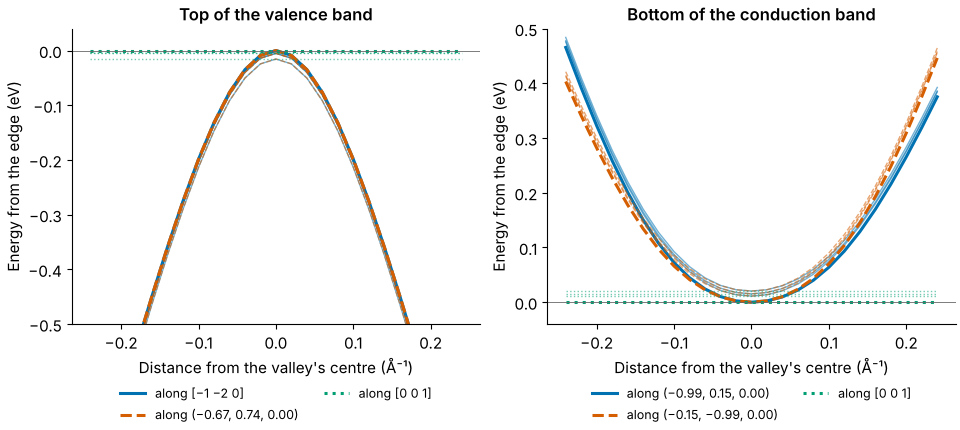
The interpolated bands of Tb2H5Cl (S6) near each edge, in r²SCAN, along the three principal axes of that side's conductivity. Thick lines are the band at the edge, and thin ones any of the next three that come into view. The two panels have their own scales.

The band at the holes' edge, in eV from that edge, through k = (0, 0, 0.5):

| Distance (Å⁻¹) | Along [−1 −2 0] | Along (−0.67, 0.74, 0.00) | Along [0 0 1] |
| --- | --- | --- | --- |
| −0.24 | −0.8334 | −0.8329 | 0.0000 |
| −0.22 | −0.7349 | −0.7345 | 0.0000 |
| −0.20 | −0.6373 | −0.6370 | 0.0000 |
| −0.18 | −0.5413 | −0.5411 | 0.0000 |
| −0.16 | −0.4481 | −0.4479 | 0.0000 |
| −0.14 | −0.3588 | −0.3586 | 0.0000 |
| −0.12 | −0.2750 | −0.2749 | 0.0000 |
| −0.10 | −0.1987 | −0.1987 | 0.0000 |
| −0.08 | −0.1318 | −0.1318 | 0.0000 |
| −0.06 | −0.0765 | −0.0765 | 0.0000 |
| −0.04 | −0.0349 | −0.0349 | 0.0000 |
| −0.02 | −0.0089 | −0.0089 | 0.0000 |
| 0.00 | 0.0000 | 0.0000 | 0.0000 |
| 0.02 | −0.0089 | −0.0089 | 0.0000 |
| 0.04 | −0.0349 | −0.0349 | 0.0000 |
| 0.06 | −0.0765 | −0.0765 | 0.0000 |
| 0.08 | −0.1318 | −0.1318 | 0.0000 |
| 0.10 | −0.1987 | −0.1987 | 0.0000 |
| 0.12 | −0.2750 | −0.2749 | 0.0000 |
| 0.14 | −0.3588 | −0.3586 | 0.0000 |
| 0.16 | −0.4481 | −0.4479 | 0.0000 |
| 0.18 | −0.5413 | −0.5411 | 0.0000 |
| 0.20 | −0.6373 | −0.6370 | 0.0000 |
| 0.22 | −0.7349 | −0.7345 | 0.0000 |
| 0.24 | −0.8334 | −0.8329 | 0.0000 |

Its rise is its mean move away from the gap at ±0.04 Å⁻¹, and a parabola has m/mₑ = 3.81 eV Å² × k² over that rise. These masses are the fitted series' at this one point, and the next section's average over all the warm carriers.

| Along | Rise (meV) | Mass (mₑ) |
| --- | --- | --- |
| [−1 −2 0] | 34.90 | 0.17 |
| (−0.67, 0.74, 0.00) | 34.90 | 0.17 |
| [0 0 1] | 0.00 | flat |

The band at the electrons' edge, in eV from that edge, through k = (−0.333, 0.333, −0.25):

| Distance (Å⁻¹) | Along (−0.99, 0.15, 0.00) | Along (−0.15, −0.99, 0.00) | Along [0 0 1] |
| --- | --- | --- | --- |
| −0.24 | 0.4657 | 0.4034 | 0.0000 |
| −0.22 | 0.3919 | 0.3409 | 0.0000 |
| −0.20 | 0.3226 | 0.2819 | 0.0000 |
| −0.18 | 0.2587 | 0.2273 | 0.0000 |
| −0.16 | 0.2011 | 0.1779 | 0.0000 |
| −0.14 | 0.1506 | 0.1343 | 0.0000 |
| −0.12 | 0.1076 | 0.0970 | 0.0000 |
| −0.10 | 0.0723 | 0.0660 | 0.0000 |
| −0.08 | 0.0446 | 0.0413 | 0.0000 |
| −0.06 | 0.0242 | 0.0227 | 0.0000 |
| −0.04 | 0.0103 | 0.0099 | 0.0000 |
| −0.02 | 0.0025 | 0.0024 | 0.0000 |
| 0.00 | 0.0000 | 0.0000 | 0.0000 |
| 0.02 | 0.0024 | 0.0025 | 0.0000 |
| 0.04 | 0.0097 | 0.0102 | 0.0000 |
| 0.06 | 0.0222 | 0.0237 | 0.0000 |
| 0.08 | 0.0402 | 0.0435 | 0.0000 |
| 0.10 | 0.0639 | 0.0702 | 0.0000 |
| 0.12 | 0.0935 | 0.1039 | 0.0000 |
| 0.14 | 0.1289 | 0.1449 | 0.0000 |
| 0.16 | 0.1698 | 0.1931 | 0.0000 |
| 0.18 | 0.2156 | 0.2481 | 0.0000 |
| 0.20 | 0.2657 | 0.3093 | 0.0000 |
| 0.22 | 0.3192 | 0.3757 | 0.0000 |
| 0.24 | 0.3754 | 0.4465 | 0.0000 |

Its rises and masses are found in the same way.

| Along | Rise (meV) | Mass (mₑ) |
| --- | --- | --- |
| (−0.99, 0.15, 0.00) | 10.00 | 0.61 |
| (−0.15, −0.99, 0.00) | 10.05 | 0.61 |
| [0 0 1] | 0.00 | flat |

### Effective masses

The mass that counts for conduction averages over every valley and band that the carriers occupy. With one time τ between collisions, σ = ne²τ/m, so the calculated σ/τ and n give the tensor 1/m without any knowledge of τ.

For holes at 300 K, BoltzTraP2 returned these densities and conductivities, with σ/τ in 10¹⁶ S/(m s):

| Fermi level into the band (eV) | Holes per cm³ | xx | xy | xz | yy | yz | zz |
| --- | --- | --- | --- | --- | --- | --- | --- |
| −0.170 | 1.30×10¹⁶ | 0.2020 | 0.0000 | 0.0000 | 0.2020 | 0.0000 | 0.0000 |
| −0.150 | 2.83×10¹⁶ | 0.4376 | 0.0000 | 0.0000 | 0.4376 | −0.0001 | 0.0000 |
| −0.130 | 6.12×10¹⁶ | 0.9473 | 0.0001 | 0.0000 | 0.9473 | −0.0001 | 0.0000 |
| −0.110 | 1.32×10¹⁷ | 2.0469 | 0.0002 | −0.0001 | 2.0469 | −0.0003 | 0.0000 |
| −0.090 | 2.85×10¹⁷ | 4.4070 | 0.0003 | −0.0002 | 4.4069 | −0.0007 | 0.0000 |
| −0.070 | 6.08×10¹⁷ | 9.4163 | 0.0007 | −0.0004 | 9.4161 | −0.0014 | 0.0000 |
| −0.050 | 1.28×10¹⁸ | 19.8079 | 0.0015 | −0.0008 | 19.8075 | −0.0030 | 0.0000 |
| −0.030 | 2.62×10¹⁸ | 40.4307 | 0.0030 | −0.0017 | 40.4299 | −0.0061 | 0.0000 |
| −0.010 | 5.08×10¹⁸ | 78.3125 | 0.0057 | −0.0033 | 78.3111 | −0.0117 | 0.0000 |
| +0.010 | 9.15×10¹⁸ | 140.3640 | 0.0096 | −0.0059 | 140.3620 | −0.0210 | 0.0000 |
| +0.030 | 1.50×10¹⁹ | 229.0680 | 0.0138 | −0.0096 | 229.0650 | −0.0343 | 0.0000 |
| +0.050 | 2.26×10¹⁹ | 341.0570 | 0.0152 | −0.0143 | 341.0560 | −0.0511 | 0.0000 |
| +0.070 | 3.15×10¹⁹ | 471.3970 | 0.0094 | −0.0198 | 471.4040 | −0.0707 | 0.0000 |
| +0.090 | 4.16×10¹⁹ | 618.7770 | −0.0061 | −0.0260 | 618.7960 | −0.0928 | 0.0001 |
| +0.110 | 5.31×10¹⁹ | 786.5170 | −0.0205 | −0.0330 | 786.5370 | −0.1179 | 0.0001 |
| +0.130 | 6.61×10¹⁹ | 979.1150 | −0.0045 | −0.0411 | 979.0980 | −0.1468 | 0.0001 |

Between those rows, the 1.0×10¹⁷ holes per cm³ of a net doping of 10¹⁷ have this σ/τ, in the same unit:

```
    1.6087     0.0001    -0.0001
    0.0001     1.6087    -0.0002
   -0.0001    -0.0002     0.0000
```

Dividing by ne²/mₑ = 0.2927, also in that unit, gives 1/m in 1/mₑ:

```
    5.497     0.000     0.000
    0.000     5.497    -0.001
    0.000    -0.001     0.000
```

Its principal masses are 0.18 along [1 2 0], 0.18 along (−0.67, 0.74, 0.00) and over 30 along [0 0 1]. The conductivity mass of grains side by side is their harmonic mean, 0.273 mₑ. The Fermi level lies 0.116 eV from the edge, inside the gap, where one parabolic band of free electrons would hold 2.79×10¹⁷ per cm³. The density-of-states mass is therefore (1.04×10¹⁷/2.79×10¹⁷)^(2/3) = 0.518 mₑ.

With four different tenths of the k-points left out of the fit, though never the two at the edges, the conductivity mass is 0.2729, 0.2729, 0.2733 and 0.2783. Its largest change, 0.0055 mₑ, is taken as the error from the sampling.

For electrons at 300 K, BoltzTraP2 returned these densities and conductivities, with σ/τ in 10¹⁶ S/(m s):

| Fermi level into the band (eV) | Electrons per cm³ | xx | xy | xz | yy | yz | zz |
| --- | --- | --- | --- | --- | --- | --- | --- |
| −0.211 | 1.42×10¹⁶ | 0.0732 | 0.0000 | 0.0000 | 0.0732 | 0.0000 | 0.0000 |
| −0.191 | 3.08×10¹⁶ | 0.1587 | 0.0000 | 0.0000 | 0.1587 | 0.0000 | 0.0000 |
| −0.171 | 6.68×10¹⁶ | 0.3440 | 0.0000 | 0.0000 | 0.3440 | −0.0001 | 0.0000 |
| −0.151 | 1.45×10¹⁷ | 0.7453 | 0.0000 | 0.0000 | 0.7452 | −0.0001 | 0.0000 |
| −0.131 | 3.13×10¹⁷ | 1.6135 | 0.0000 | −0.0001 | 1.6134 | −0.0002 | 0.0000 |
| −0.111 | 6.77×10¹⁷ | 3.4884 | 0.0000 | −0.0001 | 3.4881 | −0.0005 | 0.0000 |
| −0.091 | 1.46×10¹⁸ | 7.5197 | −0.0001 | −0.0003 | 7.5190 | −0.0011 | 0.0000 |
| −0.071 | 3.12×10¹⁸ | 16.1076 | −0.0002 | −0.0007 | 16.1063 | −0.0024 | 0.0000 |
| −0.051 | 6.60×10¹⁸ | 34.0588 | −0.0003 | −0.0014 | 34.0560 | −0.0051 | 0.0000 |
| −0.031 | 1.36×10¹⁹ | 70.2114 | −0.0003 | −0.0029 | 70.2060 | −0.0105 | 0.0001 |
| −0.011 | 2.67×10¹⁹ | 138.3410 | 0.0006 | −0.0058 | 138.3330 | −0.0207 | 0.0002 |
| +0.009 | 4.87×10¹⁹ | 254.2080 | 0.0043 | −0.0107 | 254.1990 | −0.0381 | 0.0004 |
| +0.029 | 8.11×10¹⁹ | 427.1020 | 0.0120 | −0.0179 | 427.1050 | −0.0640 | 0.0008 |

Between those rows, the 1.0×10¹⁷ electrons per cm³ of a net doping of 10¹⁷ have this σ/τ, in the same unit:

```
    0.5350     0.0000     0.0000
    0.0000     0.5349    -0.0001
    0.0000    -0.0001     0.0000
```

Dividing by ne²/mₑ = 0.2927, also in that unit, gives 1/m in 1/mₑ:

```
    1.828     0.000     0.000
    0.000     1.828     0.000
    0.000     0.000     0.000
```

Its principal masses are 0.55 along (0.99, −0.16, 0.00), 0.55 along (0.16, 0.99, 0.00) and over 30 along [0 0 1]. The conductivity mass of grains side by side is their harmonic mean, 0.821 mₑ. The Fermi level lies 0.160 eV from the edge, inside the gap, where one parabolic band of free electrons would hold 5.15×10¹⁶ per cm³. The density-of-states mass is therefore (1.04×10¹⁷/5.15×10¹⁶)^(2/3) = 1.60 mₑ.

With four different tenths of the k-points left out of the fit, though never the two at the edges, the conductivity mass is 0.8206, 0.8208, 0.8208 and 0.8208. Its largest change, 1.5×10⁻⁴ mₑ, is taken as the error from the sampling. BoltzTraP2's four fits and sums, for both carriers, took 53 s on 4 CPUs (AMD EPYC).

Hotter carriers reach further from the edge, where a band is no longer a parabola and other valleys begin:

| Carriers | T (K) | Lightest | Middle | Heaviest | Conductivity mass | Density-of-states mass |
| --- | --- | --- | --- | --- | --- | --- |
| holes | 300 | 0.182 | 0.182 | over 30 | 0.273 | 0.518 |
| holes | 600 | 0.187 | 0.187 | over 30 | 0.281 | 0.472 |
| holes | 900 | 0.191 | 0.191 | over 30 | 0.286 | 0.459 |
| electrons | 300 | 0.547 | 0.547 | over 30 | 0.821 | 1.60 |
| electrons | 600 | 0.526 | 0.526 | over 30 | 0.789 | 1.41 |
| electrons | 900 | 0.519 | 0.519 | over 30 | 0.778 | 1.27 |

### The undoped crystal

A band holds carriers as N = 2(m kT/2πħ²)^(3/2) levels at its edge would, with m the density-of-states mass above. Heat then excites nᵢ = √(N_c N_v) exp(−E_g/2kT) of each kind. The gap is 0.361 eV, as these bands have it, with no hybrid's correction, which may make nᵢ too high, and is kept at its value for atoms at rest.

| T (K) | N_c (per cm³) | N_v (per cm³) | E_g/2kT | nᵢ (per cm³) | Fermi level above the valence top (eV) |
| --- | --- | --- | --- | --- | --- |
| 300 | 5.06×10¹⁹ | 9.36×10¹⁸ | 6.99 | 2.01×10¹⁶ | 0.159 |
| 600 | 1.19×10²⁰ | 2.30×10¹⁹ | 3.49 | 1.59×10¹⁸ | 0.138 |
| 900 | 1.86×10²⁰ | 4.05×10¹⁹ | 2.33 | 8.46×10¹⁸ | 0.121 |

### The Hall effect

With one kind of carrier alone, a Hall measurement gives n/r in place of the carriers' density n. With one time between collisions, the factor r is 1 for a single parabolic band, and departs from it where bands are warped or where light and heavy carriers conduct together. The sums were taken on a mesh of 165×165×7. For each carrier, S is the sum of v²(−∂f/∂E) along an axis, in 1/mₑ, and A is that of the slopes times the band's curvature in the plane of two axes, in 1/mₑ². For a field along axis 3, r₃ = A₁₂/(S₁S₂), and likewise for the others. None is given where the carriers would have to move along an axis with a mass over 3, since they would hop. A time that changes with energy would raise r. The fit and these sums took 18 s on 16 CPUs (AMD EPYC).

For holes, axes 1, 2 and 3 lie along [1 1 0], [−1 1 0] and [0 0 1].

| T (K) | Per cm³ | S₁ | S₂ | S₃ | A₂₃ | A₁₃ | A₁₂ | r₃ |
| --- | --- | --- | --- | --- | --- | --- | --- | --- |
| 300 | 10¹⁷ | 5.500 | 5.499 | 3.667×10⁻⁶ | 2.814×10⁻⁵ | 2.815×10⁻⁵ | 30.33 | 1.00 |
| 300 | 10¹⁹ | 5.434 | 5.434 | 1.558×10⁻⁶ | 1.271×10⁻⁵ | 1.271×10⁻⁵ | 29.64 | 1.00 |
| 300 | 10²⁰ | 5.265 | 5.265 | 1.146×10⁻⁷ | 1.215×10⁻⁶ | 1.174×10⁻⁶ | 28.73 | 1.04 |
| 600 | 10¹⁷ | 5.345 | 5.345 | 1.102×10⁻⁶ | 8.987×10⁻⁶ | 8.973×10⁻⁶ | 29.02 | 1.02 |
| 600 | 10¹⁹ | 5.320 | 5.320 | 7.501×10⁻⁷ | 6.334×10⁻⁶ | 6.317×10⁻⁶ | 28.81 | 1.02 |
| 600 | 10²⁰ | 5.221 | 5.221 | 1.492×10⁻⁷ | 1.296×10⁻⁶ | 1.247×10⁻⁶ | 28.43 | 1.04 |
| 900 | 10¹⁷ | 5.251 | 5.250 | 5.517×10⁻⁷ | 4.382×10⁻⁶ | 4.370×10⁻⁶ | 28.42 | 1.03 |
| 900 | 10¹⁹ | 5.237 | 5.237 | 4.491×10⁻⁷ | 3.556×10⁻⁶ | 3.543×10⁻⁶ | 28.33 | 1.03 |
| 900 | 10²⁰ | 5.142 | 5.141 | 1.741×10⁻⁷ | 8.363×10⁻⁷ | 8.313×10⁻⁷ | 27.79 | 1.05 |

For electrons, axes 1, 2 and 3 lie along (0.15, 0.99, 0.00), (−0.99, 0.15, 0.00) and [0 0 −1].

| T (K) | Per cm³ | S₁ | S₂ | S₃ | A₂₃ | A₁₃ | A₁₂ | r₃ |
| --- | --- | --- | --- | --- | --- | --- | --- | --- |
| 300 | 10¹⁷ | 1.827 | 1.827 | 2.145×10⁻⁶ | −7.020×10⁻⁷ | −4.447×10⁻⁶ | 3.301 | 0.99 |
| 300 | 10¹⁹ | 1.832 | 1.832 | 2.262×10⁻⁶ | −7.953×10⁻⁷ | −4.778×10⁻⁶ | 3.319 | 0.99 |
| 300 | 10²⁰ | 1.879 | 1.879 | 3.882×10⁻⁶ | −1.565×10⁻⁶ | −8.480×10⁻⁶ | 3.476 | 0.98 |
| 600 | 10¹⁷ | 1.902 | 1.901 | 6.955×10⁻⁶ | 4.244×10⁻⁶ | −4.246×10⁻⁶ | 3.544 | 0.98 |
| 600 | 10¹⁹ | 1.904 | 1.904 | 7.128×10⁻⁶ | 4.425×10⁻⁶ | −4.234×10⁻⁶ | 3.553 | 0.98 |
| 600 | 10²⁰ | 1.927 | 1.927 | 8.848×10⁻⁶ | 6.660×10⁻⁶ | −3.440×10⁻⁶ | 3.625 | 0.98 |
| 900 | 10¹⁷ | 1.926 | 1.926 | 8.857×10⁻⁶ | 1.081×10⁻⁵ | 2.921×10⁻⁶ | 3.607 | 0.97 |
| 900 | 10¹⁹ | 1.927 | 1.927 | 8.954×10⁻⁶ | 1.105×10⁻⁵ | 3.146×10⁻⁶ | 3.610 | 0.97 |
| 900 | 10²⁰ | 1.937 | 1.937 | 9.767×10⁻⁶ | 1.351×10⁻⁵ | 5.681×10⁻⁶ | 3.637 | 0.97 |

### Limits

A mass's error bar is its largest change when a tenth of the k-points is left out of the fit. That covers the sampling alone, and not the functional or the model. Along [0 0 1] the holes' mass is over 3, so their motion that way would be by hopping, and band transport's values along it aren't to be believed. Along [0 0 1] the electrons' mass is over 3, so their motion that way would be by hopping, and band transport's values along it aren't to be believed. Spin–orbit coupling is left out of S6, though heavy elements make up much of a band edge in the run that relaxed the cell, so that side's mass is uncertain. The 4f electrons are held in the core, so their levels and moments, which may trap or scatter carriers, are left out. No Boltzmann mobility is given. It would need the static permittivity and the elastic constants of this cell from DFT. Whether the crystal can be doped is a question for its defects.

Further known sources of error: the form of the fit or interpolation.

## Thermoelectric transport in Tb2H5Cl (S6)

The bands are VASP's, in r²SCAN, with a Hubbard U where the polymorph has one.

The values are those of state S6, which stands for the polymorph. The bands, and any rates of scattering, are those of the calculation of the carriers.

### From the bands alone

The Seebeck coefficient S is the mean entropy that a carrier takes with it, over its charge. It depends on how the time between collisions changes with energy, and not on its size, so with few carriers, all of one kind, the bands nearly settle it. Rigid bands are filled to each doping. Two simple models show how much it hangs on the scattering: one time for all carriers, and a rate in proportion to the density of states, as sound waves give. σ/τ is the conductivity for each second of that one time. A mean S is tr(σS)/tr σ, in which each direction counts by its conductivity, so off-diagonal terms can put it outside the three entries shown. The second model's rate can turn the sign of S, which is that model's doing and no prediction. Where heat excites about as many carriers as the doping gives, electrons and holes cancel in S, which then hangs on the gap and on the ratio of their times.

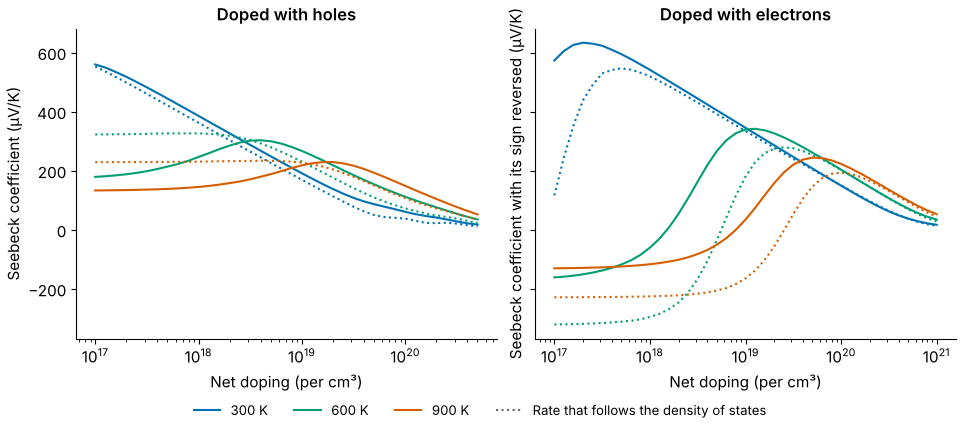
The Seebeck coefficient of Tb2H5Cl (S6) from its bands alone, for grains side by side. Solid lines give every carrier the same time between collisions, and dotted ones a rate of scattering in proportion to the density of states.

With holes, BoltzTraP2's sums give the following, with S in μV/K:

| T (K) | Net doping per cm³ | Fermi level into the band (eV) | S xx | S yy | S zz | Mean S | Mean S in the second model | σ/τ (S/(m s)) |
| --- | --- | --- | --- | --- | --- | --- | --- | --- |
| 300 | 10¹⁷ | −0.116 | +560 | +560 | +401 | +560 | +553 | 1.09×10¹⁶ |
| 300 | 3×10¹⁷ | −0.088 | +486 | +486 | +341 | +486 | +464 | 3.12×10¹⁶ |
| 300 | 10¹⁸ | −0.057 | +385 | +385 | +241 | +385 | +362 | 1.03×10¹⁷ |
| 300 | 3×10¹⁸ | −0.026 | +292 | +292 | +144 | +292 | +269 | 3.09×10¹⁷ |
| 300 | 10¹⁹ | +0.013 | +191 | +191 | +32 | +191 | +169 | 1.02×10¹⁸ |
| 300 | 3×10¹⁹ | +0.067 | +111 | +111 | −13 | +111 | +82 | 3.00×10¹⁸ |
| 300 | 10²⁰ | +0.174 | +61 | +61 | −18 | +61 | +38 | 9.89×10¹⁸ |
| 300 | 3×10²⁰ | +0.353 | +30 | +30 | +65 | +30 | +22 | 2.87×10¹⁹ |
| 600 | 10¹⁷ | −0.136 | +179 | +179 | −521 | +179 | +323 | 2.17×10¹⁷ |
| 600 | 3×10¹⁷ | −0.133 | +197 | +197 | −512 | +197 | +325 | 2.24×10¹⁷ |
| 600 | 10¹⁸ | −0.121 | +247 | +247 | −473 | +247 | +326 | 2.55×10¹⁷ |
| 600 | 3×10¹⁸ | −0.092 | +300 | +300 | −317 | +300 | +306 | 3.89×10¹⁷ |
| 600 | 10¹⁹ | −0.033 | +267 | +267 | −28 | +267 | +230 | 1.03×10¹⁸ |
| 600 | 3×10¹⁹ | +0.041 | +189 | +189 | +23 | +189 | +145 | 2.98×10¹⁸ |
| 600 | 10²⁰ | +0.161 | +112 | +112 | +44 | +112 | +73 | 9.81×10¹⁸ |
| 600 | 3×10²⁰ | +0.349 | +57 | +57 | +142 | +57 | +39 | 2.82×10¹⁹ |
| 900 | 10¹⁷ | −0.119 | +133 | +133 | −434 | +133 | +229 | 1.09×10¹⁸ |
| 900 | 3×10¹⁷ | −0.118 | +136 | +136 | −434 | +136 | +229 | 1.10×10¹⁸ |
| 900 | 10¹⁸ | −0.114 | +145 | +145 | −435 | +145 | +231 | 1.12×10¹⁸ |
| 900 | 3×10¹⁸ | −0.104 | +169 | +169 | −436 | +169 | +233 | 1.20×10¹⁸ |
| 900 | 10¹⁹ | −0.070 | +218 | +218 | −427 | +218 | +227 | 1.57×10¹⁸ |
| 900 | 3×10¹⁹ | +0.003 | +219 | +219 | −301 | +219 | +182 | 3.16×10¹⁸ |
| 900 | 10²⁰ | +0.139 | +149 | +149 | +78 | +149 | +107 | 9.70×10¹⁸ |
| 900 | 3×10²⁰ | +0.340 | +80 | +80 | +338 | +80 | +56 | 2.76×10¹⁹ |

With four different tenths of the k-points left out of the fit, the mean S at 300 K and 10¹⁹ holes per cm³ is +191.2, +191.2, +191.3 and +193.1.

With electrons, BoltzTraP2's sums give the following, with S in μV/K:

| T (K) | Net doping per cm³ | Fermi level into the band (eV) | S xx | S yy | S zz | Mean S | Mean S in the second model | σ/τ (S/(m s)) |
| --- | --- | --- | --- | --- | --- | --- | --- | --- |
| 300 | 10¹⁷ | −0.160 | −573 | −573 | −826 | −573 | −116 | 3.98×10¹⁵ |
| 300 | 3×10¹⁷ | −0.132 | −625 | −625 | −824 | −625 | −521 | 1.05×10¹⁶ |
| 300 | 10¹⁸ | −0.101 | −541 | −541 | −732 | −541 | −519 | 3.44×10¹⁶ |
| 300 | 3×10¹⁸ | −0.072 | −448 | −448 | −638 | −448 | −435 | 1.03×10¹⁷ |
| 300 | 10¹⁹ | −0.040 | −345 | −345 | −534 | −345 | −334 | 3.44×10¹⁷ |
| 300 | 3×10¹⁹ | −0.008 | −251 | −251 | −434 | −251 | −245 | 1.04×10¹⁸ |
| 300 | 10²⁰ | +0.038 | −149 | −149 | −307 | −149 | −150 | 3.53×10¹⁸ |
| 300 | 3×10²⁰ | +0.119 | −66 | −65 | −135 | −65 | −68 | 1.11×10¹⁹ |
| 300 | 10²¹ | +0.384 | −17 | −17 | +143 | −17 | −13 | 3.55×10¹⁹ |
| 600 | 10¹⁷ | −0.222 | +161 | +161 | −528 | +161 | +320 | 2.10×10¹⁷ |
| 600 | 3×10¹⁷ | −0.219 | +140 | +140 | −534 | +140 | +316 | 2.05×10¹⁷ |
| 600 | 10¹⁸ | −0.207 | +60 | +60 | −548 | +60 | +295 | 1.92×10¹⁷ |
| 600 | 3×10¹⁸ | −0.179 | −151 | −151 | −545 | −151 | +178 | 1.99×10¹⁷ |
| 600 | 10¹⁹ | −0.125 | −339 | −339 | −477 | −339 | −180 | 3.90×10¹⁷ |
| 600 | 3×10¹⁹ | −0.065 | −301 | −301 | −383 | −301 | −277 | 1.09×10¹⁸ |
| 600 | 10²⁰ | +0.011 | −203 | −203 | −263 | −203 | −202 | 3.62×10¹⁸ |
| 600 | 3×10²⁰ | +0.114 | −111 | −111 | −117 | −111 | −111 | 1.11×10¹⁹ |
| 600 | 10²¹ | +0.383 | −35 | −35 | +147 | −35 | −28 | 3.51×10¹⁹ |
| 900 | 10¹⁷ | −0.242 | +130 | +130 | −433 | +130 | +228 | 1.09×10¹⁸ |
| 900 | 3×10¹⁷ | −0.241 | +127 | +127 | −433 | +127 | +228 | 1.08×10¹⁸ |
| 900 | 10¹⁸ | −0.237 | +117 | +117 | −431 | +117 | +225 | 1.07×10¹⁸ |
| 900 | 3×10¹⁸ | −0.227 | +85 | +85 | −427 | +85 | +217 | 1.02×10¹⁸ |
| 900 | 10¹⁹ | −0.195 | −34 | −34 | −405 | −34 | +165 | 9.81×10¹⁷ |
| 900 | 3×10¹⁹ | −0.131 | −216 | −216 | −344 | −216 | −41 | 1.36×10¹⁸ |
| 900 | 10²⁰ | −0.029 | −223 | −223 | −236 | −223 | −193 | 3.71×10¹⁸ |
| 900 | 3×10²⁰ | +0.100 | −140 | −140 | −106 | −140 | −135 | 1.10×10¹⁹ |
| 900 | 10²¹ | +0.380 | −53 | −53 | +106 | −53 | −44 | 3.47×10¹⁹ |

With four different tenths of the k-points left out of the fit, the mean S at 300 K and 10¹⁹ electrons per cm³ is −345.1, −345.1, −345.1 and −345.1.

### Limits

The error bar on a Seebeck coefficient from the bands alone is its largest change when a tenth of the k-points is left out of the fit. That covers the sampling alone, and not the functional or the model. Along [0 0 1] the holes' mass is over 3, so their motion that way would be by hopping, and band transport's values along it aren't to be believed. Along [0 0 1] the electrons' mass is over 3, so their motion that way would be by hopping, and band transport's values along it aren't to be believed. Spin–orbit coupling is left out of S6, though heavy elements make up much of a band edge in the run that relaxed the cell, so that side's mass is uncertain. The 4f electrons are held in the core, so their levels and moments, which may trap or scatter carriers, are left out. No power factor is given. It would need the static permittivity and the elastic constants of this cell from DFT. The bands are taken as rigid, and as they are at 0 K. Whether the crystal can be doped so far, or survives these temperatures, isn't decided here.
